# Simulated properties of SrCuHg3Au2I12, polymorph S35

The nominal charges in SrCuHg3Au2I12 are Sr +2, Cu +2, Hg +2, Au +1 and I -1. A structure search gave the polymorphs and their orderings their names. “The learned potential” is the interatomic potential of that search. These logs supplement a report on the compound, whose other calculations supply the inputs that aren't derived here.

S30, an ordered state of polymorph S35, as relaxed in r²SCAN+rVV10 with no U, in fractional coordinates:
P1; a 4.403, b 16.341, c 21.143, α 105.2, β 93.4, γ 93.7
Sr 0.460 0.433 0.676
Sr 0.868 0.229 0.480
Cu 0.514 0.967 0.812
Cu 0.837 0.837 0.476
Hg 0.052 0.166 0.936
Hg 0.333 0.863 0.169
Hg 0.327 0.631 0.362
Hg 0.033 0.776 0.986
Hg 0.537 0.356 0.108
Hg 0.016 0.503 0.851
Au 0.677 0.903 0.644
Au 0.077 0.212 0.308
Au 0.531 0.090 0.312
Au 0.174 0.505 0.236
I 0.906 0.983 0.560
I 0.338 0.063 0.418
I 0.222 0.945 0.071
I 0.044 0.988 0.885
I 0.577 0.246 0.892
I 0.130 0.693 0.083
I 0.975 0.340 0.758
I 0.541 0.633 0.231
I 0.396 0.227 0.595
I 0.304 0.810 0.404
I 0.571 0.053 0.727
I 0.835 0.878 0.257
I 0.928 0.439 0.564
I 0.833 0.562 0.417
I 0.037 0.431 0.058
I 0.548 0.527 0.937
I 0.533 0.766 0.899
I 0.264 0.187 0.069
I 0.458 0.821 0.728
I 0.759 0.111 0.206
I 0.783 0.753 0.563
I 0.362 0.328 0.404
I 0.005 0.594 0.754
I 0.808 0.375 0.237
Sr has 7 I at 3.25–3.54 Å; Cu has 4 I at 2.56–2.67 Å; Hg has 4 I at 2.75–2.99 Å; Au has 2 or 4 I at 2.58–2.69 Å.
By those neighbours, the Sr polyhedra share edges and faces with one another and form chains; the Cu polyhedra share corners with one another and form chains; the Hg polyhedra share corners and edges with one another and form chains; the Au polyhedra share corners with one another and form isolated groups. All the bonds between cations and anions together form chains and sheets.

A calculation below may use another cell or other axes, or relax the structure again.

## Thermal expansion and heat capacity of polymorph S35

The phonons here are calculated in the learned interatomic potential that was used for the structure search.

A harmonic crystal doesn't expand. A real one does because its frequencies change with strain, so that straining it can lower the phonons' free energy at the cost of some elastic energy. Two routes are taken. The first expands to first order about the static structure, which gives every direction. The second finds the least of the free energy over several volumes, which also gives the bulk modulus against temperature, but it keeps the static shape of the cell at each volume. Neither includes the change of frequency that the phonons' own amplitudes bring.

### Polymorph S35

The structure (P1, 38 atoms) was taken from DFT and relaxed again in the learned potential, since phonons need a structure at rest in the forces that are used. Its volume went from 38.431 to 37.448 Å³ per atom, a change of −2.6%, and the furthest that an atom moved within the cell was 0.270 Å. The conventional cell is then a = 4.320, b = 16.133 and c = 21.199 Å, with α = 104.6°, β = 93.6° and γ = 93.4°.

The force constants come from moving each of the 38 atoms of the primitive cell by ±0.02 Å along three axes, in a supercell of 190 atoms whose shortest repeat is 18.7 Å. On a mesh of 20×6×4 wave vectors, which avoids Γ, the frequencies reach 6.24 THz and average 2.41 THz. The lowest is 0.06 THz, so none is imaginary.

The mesh's modes are spread as follows, per atom of the crystal. Each mode is divided among the elements by their shares of its kinetic energy.

| Frequency (THz) | All | Cu | Sr | I | Au | Hg |
| --- | --- | --- | --- | --- | --- | --- |
| 0.00 to 0.21 | 0.0070 | 0.0002 | 0.0002 | 0.0039 | 0.0010 | 0.0018 |
| 0.21 to 0.42 | 0.0471 | 0.0011 | 0.0010 | 0.0242 | 0.0068 | 0.0140 |
| 0.42 to 0.62 | 0.1718 | 0.0033 | 0.0017 | 0.0760 | 0.0207 | 0.0701 |
| 0.62 to 0.83 | 0.2179 | 0.0040 | 0.0028 | 0.1035 | 0.0361 | 0.0715 |
| 0.83 to 1.04 | 0.2207 | 0.0058 | 0.0040 | 0.1248 | 0.0330 | 0.0532 |
| 1.04 to 1.25 | 0.2325 | 0.0091 | 0.0057 | 0.1314 | 0.0399 | 0.0463 |
| 1.25 to 1.46 | 0.2203 | 0.0069 | 0.0112 | 0.1416 | 0.0320 | 0.0286 |
| 1.46 to 1.67 | 0.1908 | 0.0077 | 0.0046 | 0.1374 | 0.0181 | 0.0231 |
| 1.67 to 1.87 | 0.1228 | 0.0062 | 0.0052 | 0.0949 | 0.0085 | 0.0081 |
| 1.87 to 2.08 | 0.1320 | 0.0060 | 0.0039 | 0.0960 | 0.0245 | 0.0016 |
| 2.08 to 2.29 | 0.0950 | 0.0112 | 0.0027 | 0.0668 | 0.0131 | 0.0012 |
| 2.29 to 2.50 | 0.0579 | 0.0003 | 0.0031 | 0.0475 | 0.0064 | 0.0005 |
| 2.50 to 2.71 | 0.0395 | 0.0003 | 0.0013 | 0.0329 | 0.0004 | 0.0045 |
| 2.71 to 2.91 | 0.0237 | 0.0003 | 0.0000 | 0.0178 | 0.0004 | 0.0051 |
| 2.91 to 3.12 | 0.1011 | 0.0038 | 0.0066 | 0.0775 | 0.0005 | 0.0127 |
| 3.12 to 3.33 | 0.1020 | 0.0032 | 0.0176 | 0.0712 | 0.0003 | 0.0097 |
| 3.33 to 3.54 | 0.1546 | 0.0174 | 0.0136 | 0.1082 | 0.0002 | 0.0153 |
| 3.54 to 3.75 | 0.1732 | 0.0176 | 0.0236 | 0.1128 | 0.0002 | 0.0190 |
| 3.75 to 3.96 | 0.1739 | 0.0154 | 0.0094 | 0.1197 | 0.0010 | 0.0284 |
| 3.96 to 4.16 | 0.1109 | 0.0045 | 0.0155 | 0.0748 | 0.0008 | 0.0153 |
| 4.16 to 4.37 | 0.1185 | 0.0067 | 0.0145 | 0.0697 | 0.0002 | 0.0275 |
| 4.37 to 4.58 | 0.0707 | 0.0143 | 0.0068 | 0.0424 | 0.0005 | 0.0067 |
| 4.58 to 4.79 | 0.0845 | 0.0123 | 0.0028 | 0.0596 | 0.0003 | 0.0096 |
| 5.62 to 5.83 | 0.0526 | 0.0002 | 0.0002 | 0.0235 | 0.0287 | 0.0000 |
| 5.83 to 6.04 | 0.0316 | 0.0000 | 0.0000 | 0.0135 | 0.0180 | 0.0000 |
| 6.04 to 6.25 | 0.0474 | 0.0000 | 0.0000 | 0.0231 | 0.0242 | 0.0001 |

#### Heat capacity and entropy

With x = hν/kT, a mode adds k·x²eˣ/(eˣ − 1)² to the heat capacity, k[x/(eˣ − 1) − ln(1 − e⁻ˣ)] to the entropy, and hν/2 + kT ln(1 − e⁻ˣ) to the free energy. These are averaged over the mesh, and given per atom. The mean square frequency is 8.09 THz², which corresponds to a Debye temperature of (h/k)·√(5⟨ν²⟩/3) = 176 K.

| T (K) | Free energy (meV) | Energy (meV) | Entropy (k) | Cv (k) | Cv (J/(g K)) |
| --- | --- | --- | --- | --- | --- |
| 0 | 14.98 | 14.98 | 0.0000 | 0.0000 | 0.0000 |
| 30 | 13.97 | 16.59 | 1.0150 | 1.3428 | 0.0795 |
| 40 | 12.91 | 17.90 | 1.4502 | 1.6860 | 0.0998 |
| 50 | 11.48 | 19.48 | 1.8567 | 1.9563 | 0.1158 |
| 75 | 6.49 | 24.21 | 2.7412 | 2.3876 | 0.1413 |
| 100 | −0.21 | 29.62 | 3.4620 | 2.6112 | 0.1545 |
| 125 | −8.33 | 35.39 | 4.0593 | 2.7351 | 0.1618 |
| 150 | −17.64 | 41.37 | 4.5650 | 2.8092 | 0.1662 |
| 200 | −39.15 | 53.67 | 5.3855 | 2.8883 | 0.1709 |
| 250 | −63.80 | 66.20 | 6.0346 | 2.9270 | 0.1732 |
| 300 | −90.99 | 78.86 | 6.5704 | 2.9486 | 0.1745 |
| 350 | −120.31 | 91.60 | 7.0260 | 2.9618 | 0.1753 |
| 400 | −151.45 | 104.38 | 7.4221 | 2.9705 | 0.1758 |
| 450 | −184.20 | 117.19 | 7.7723 | 2.9765 | 0.1761 |
| 500 | −218.38 | 130.03 | 8.0861 | 2.9807 | 0.1764 |
| 600 | −290.47 | 155.74 | 8.6301 | 2.9864 | 0.1767 |
| 700 | −366.88 | 181.49 | 9.0908 | 2.9898 | 0.1769 |
| 800 | −446.97 | 207.26 | 9.4901 | 2.9920 | 0.1770 |
| 900 | −530.30 | 233.05 | 9.8426 | 2.9935 | 0.1771 |
| 1000 | −616.50 | 258.86 | 10.1581 | 2.9946 | 0.1772 |

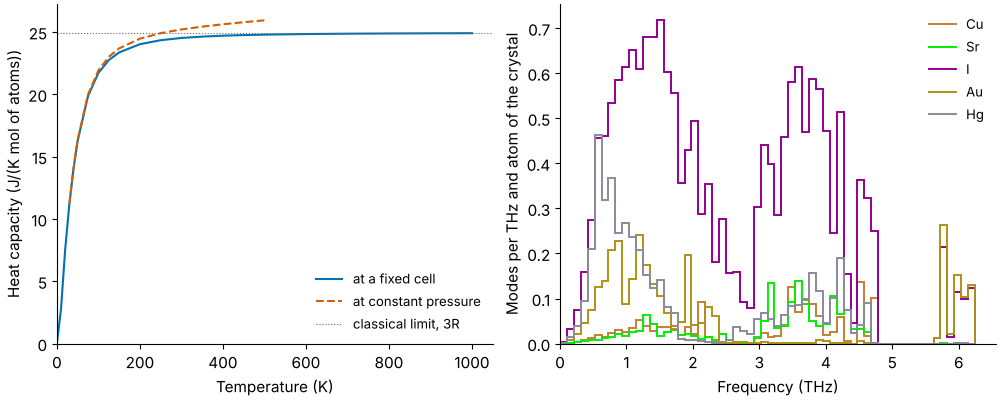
The lattice's heat capacity in S35 (left), and the density of the phonons from which it comes, divided among the elements by their shares of each mode's kinetic energy (right). The curve at constant pressure ends before the strain from warming passes 1.7% in the mean or 3% in one direction.

#### Stiffness

The cell was strained by ±0.6% in each of the six Voigt directions, with shears as engineering strains, and its atoms were relaxed each time. x, y and z are the Cartesian axes in which the conventional cell's unit vectors are a = (1.000, 0.000, 0.000), b = (−0.058, 0.998, 0.000), c = (−0.063, −0.255, 0.965). Stresses are in GPa, and positive in tension.

| Strain | xx | yy | zz | yz | xz | xy | Energy (meV/atom) | Largest shift (Å) |
| --- | --- | --- | --- | --- | --- | --- | --- | --- |
| +xx | 0.182 | 0.031 | 0.043 | −0.004 | 0.005 | 0.001 | 0.130 | 0.023 |
| −xx | −0.190 | −0.033 | −0.047 | 0.005 | −0.005 | −0.001 | 0.132 | 0.020 |
| +yy | 0.030 | 0.098 | 0.040 | −0.002 | 0.004 | 0.003 | 0.071 | 0.030 |
| −yy | −0.033 | −0.108 | −0.043 | 0.002 | −0.004 | −0.003 | 0.076 | 0.031 |
| +zz | 0.042 | 0.038 | 0.099 | 0.002 | 0.009 | −0.001 | 0.072 | 0.083 |
| −zz | −0.048 | −0.044 | −0.111 | −0.003 | −0.010 | 0.001 | 0.077 | 0.072 |
| +yz | −0.005 | −0.003 | 0.002 | 0.031 | 0.002 | 0.000 | 0.022 | 0.019 |
| −yz | 0.004 | 0.001 | −0.005 | −0.031 | −0.001 | 0.000 | 0.023 | 0.020 |
| +xz | 0.005 | 0.003 | 0.008 | 0.002 | 0.033 | 0.002 | 0.024 | 0.026 |
| −xz | −0.005 | −0.004 | −0.010 | −0.002 | −0.032 | −0.002 | 0.023 | 0.027 |
| +xy | 0.001 | 0.003 | −0.001 | 0.000 | 0.002 | 0.011 | 0.008 | 0.019 |
| −xy | −0.001 | −0.004 | 0.000 | 0.000 | −0.002 | −0.012 | 0.010 | 0.019 |

Each column of the stiffness is the difference between two such stresses over 0.012. So C₁₁ = (0.182 − (−0.190))/0.012 = 31.0 GPa. Making the matrix symmetric and giving it the relaxed structure's symmetry changes no entry by more than 0.1 GPa.

| C (GPa) | xx | yy | zz | yz | xz | xy |
| --- | --- | --- | --- | --- | --- | --- |
| xx | 31.0 | 5.3 | 7.5 | −0.7 | 0.9 | 0.1 |
| yy | 5.3 | 17.2 | 6.9 | −0.3 | 0.6 | 0.5 |
| zz | 7.5 | 6.9 | 17.5 | 0.5 | 1.5 | −0.1 |
| yz | −0.7 | −0.3 | 0.5 | 5.1 | 0.3 | 0.0 |
| xz | 0.9 | 0.6 | 1.5 | 0.3 | 5.4 | 0.3 |
| xy | 0.1 | 0.5 | −0.1 | 0.0 | 0.3 | 1.9 |

Its least eigenvalue is 1.9 GPa, so it resists every strain. Its inverse is the compliance S, and one over the sum of S's upper left nine entries is the static bulk modulus under even pressure, 10.8 GPa.

#### Grüneisen parameters

The force constants were calculated again in each of the twelve strained cells. A mode with eigenvector e and angular frequency ω then has γᵢ = −⟨e|∂D/∂εᵢ|e⟩/(2ω²) = −∂ln ω/∂εᵢ, where D is the dynamical matrix, and its volume parameter is the mean of γ along x, y and z. The optical modes at Γ are these. Modes within 0.005 THz share their mean. No separate long-range electric term is added to the phonons, so the splitting of longitudinal from transverse optical modes is missing at Γ and rough near it.

| Mode | THz | Mostly | γ xx | γ yy | γ zz | γ volume |
| --- | --- | --- | --- | --- | --- | --- |
| 4 | 0.28 | I 52% | 0.87 | 6.32 | 3.45 | 3.55 |
| 5 | 0.31 | I 51% | 1.44 | 2.36 | 7.41 | 3.73 |
| 6 | 0.34 | I 48% | 2.18 | 1.64 | 7.00 | 3.61 |
| 7 | 0.35 | I 45% | 1.03 | 1.79 | 2.88 | 1.90 |
| 8 | 0.40 | Hg 42% | 1.03 | 1.45 | 4.67 | 2.38 |
| 9 | 0.41 | I 51% | 2.16 | 3.88 | 5.29 | 3.78 |
| 10 | 0.43 | I 47% | 2.48 | 3.88 | 5.19 | 3.85 |
| 11 | 0.45 | I 48% | 1.55 | 1.55 | 4.35 | 2.48 |
| 12 | 0.47 | I 54% | 1.70 | 2.91 | 3.66 | 2.76 |
| 13 | 0.50 | Hg 53% | 0.20 | 0.76 | 2.66 | 1.21 |
| 14 | 0.51 | I 57% | 1.85 | 3.88 | 4.56 | 3.43 |
| 15 | 0.53 | Hg 47% | 0.36 | 1.07 | 2.39 | 1.27 |
| 16 | 0.56 | I 85% | 1.13 | 2.26 | 3.21 | 2.20 |
| 17 | 0.57 | I 49% | 0.98 | 2.06 | 3.79 | 2.28 |
| 18 | 0.64 | I 59% | 2.26 | 2.83 | 3.68 | 2.93 |
| 19 | 0.65 | I 51% | 0.79 | 1.12 | 2.00 | 1.30 |
| 20 | 0.67 | I 71% | 1.46 | 1.07 | 5.14 | 2.56 |
| 21 | 0.68 | I 52% | 0.38 | 0.66 | 2.01 | 1.02 |
| 22 | 0.71 | I 60% | 0.61 | 1.33 | 3.48 | 1.81 |
| 23 | 0.74 | I 60% | 0.93 | 1.48 | 3.35 | 1.92 |
| 24 | 0.76 | I 51% | 0.98 | 2.04 | 2.61 | 1.88 |
| 25 | 0.81 | I 54% | 1.54 | 1.51 | 3.46 | 2.17 |
| 26 | 0.83 | I 45% | 1.47 | 2.28 | 2.52 | 2.09 |
| 27 | 0.85 | I 54% | 0.91 | 1.75 | 1.37 | 1.34 |
| 28 | 0.86 | I 69% | 0.83 | 0.98 | 2.77 | 1.53 |
| 29 | 0.87 | I 53% | 1.47 | 2.55 | 3.25 | 2.42 |
| 30 | 0.89 | I 47% | 1.06 | 1.54 | 2.54 | 1.72 |
| 31 | 0.91 | I 58% | 1.60 | 2.18 | 3.14 | 2.31 |
| 32 | 0.99 | I 50% | 0.87 | 3.40 | 1.79 | 2.02 |
| 33 | 1.01 | I 76% | 1.05 | 1.95 | 3.12 | 2.04 |
| 34 | 1.04 | I 65% | 0.65 | 1.72 | 2.20 | 1.52 |
| 35 | 1.07 | I 81% | −0.89 | 1.46 | 1.48 | 0.68 |
| 36 | 1.10 | I 81% | 1.13 | 2.51 | 2.36 | 2.00 |
| 37 | 1.16 | I 62% | 0.61 | 2.27 | 1.90 | 1.59 |
| 38 | 1.19 | I 49% | 0.57 | 1.50 | 1.33 | 1.13 |
| 39 | 1.22 | I 66% | 1.82 | 1.81 | 0.29 | 1.30 |
| 40 | 1.27 | I 63% | 0.62 | 1.52 | 1.25 | 1.13 |
| 41 | 1.27 | I 65% | 0.62 | 1.52 | 1.25 | 1.13 |
| 42 | 1.30 | I 65% | 0.46 | 1.09 | 1.16 | 0.91 |
| 43 | 1.33 | I 63% | 0.65 | 1.59 | 0.86 | 1.03 |
| 44 | 1.35 | I 80% | 0.57 | 1.32 | 1.61 | 1.17 |
| 45 | 1.36 | I 76% | 1.03 | 1.41 | 1.34 | 1.26 |
| 46 | 1.38 | I 56% | 0.92 | 1.51 | 0.98 | 1.14 |
| 47 | 1.39 | I 59% | 0.74 | 1.50 | 1.58 | 1.27 |
| 48 | 1.47 | I 68% | 1.33 | 1.47 | 0.50 | 1.10 |
| 49 | 1.48 | I 72% | 0.36 | 1.55 | 1.81 | 1.24 |
| 50 | 1.52 | I 76% | 0.16 | 2.26 | 3.08 | 1.83 |
| 51 | 1.53 | I 79% | −0.23 | 1.43 | 1.08 | 0.76 |
| 52 | 1.57 | I 62% | 1.66 | 1.66 | 2.68 | 2.00 |
| 53 | 1.59 | I 79% | 1.15 | 2.02 | 1.36 | 1.51 |
| 54 | 1.68 | I 84% | 0.92 | 2.73 | 1.11 | 1.58 |
| 55 | 1.71 | I 80% | 0.99 | 1.73 | 1.23 | 1.32 |
| 56 | 1.74 | I 70% | 0.38 | 0.67 | 0.97 | 0.67 |
| 57 | 1.80 | I 91% | 0.84 | 0.32 | 1.01 | 0.72 |
| 58 | 1.88 | Au 66% | 1.48 | 1.86 | 1.40 | 1.58 |
| 59 | 1.93 | I 76% | 0.67 | 1.00 | 0.46 | 0.71 |
| 60 | 1.97 | I 64% | 0.52 | 0.36 | 0.91 | 0.59 |
| 61 | 2.03 | I 94% | 0.51 | 0.78 | 0.72 | 0.67 |
| 62 | 2.15 | I 46% | 0.08 | 0.04 | 0.33 | 0.15 |
| 63 | 2.21 | I 79% | 0.55 | 0.65 | 0.52 | 0.57 |
| 64 | 2.23 | I 55% | 0.17 | 0.39 | 0.29 | 0.28 |
| 65 | 2.54 | I 89% | 0.50 | 0.69 | −0.67 | 0.17 |
| 66 | 2.59 | I 81% | 0.52 | 0.82 | −0.85 | 0.16 |
| 67 | 2.61 | I 81% | 0.39 | 0.75 | −0.83 | 0.11 |
| 68 | 2.65 | I 86% | 1.01 | 0.81 | 0.44 | 0.75 |
| 69 | 2.81 | I 77% | −0.12 | −1.39 | −0.03 | −0.52 |
| 70 | 2.89 | I 76% | −0.26 | −1.00 | −0.79 | −0.69 |
| 71 | 2.98 | I 75% | 0.48 | 0.87 | 0.42 | 0.59 |
| 72 | 3.00 | I 80% | 0.88 | 0.51 | 0.19 | 0.53 |
| 73 | 3.02 | I 82% | 0.97 | 0.35 | 0.41 | 0.58 |
| 74 | 3.11 | I 82% | 0.37 | 0.41 | 0.54 | 0.44 |
| 75 | 3.17 | I 78% | 0.77 | 0.35 | 0.03 | 0.38 |
| 76 | 3.20 | I 58% | 0.87 | 0.69 | 0.97 | 0.84 |
| 77 | 3.27 | I 89% | 0.37 | 0.57 | 0.77 | 0.57 |
| 78 | 3.28 | I 66% | 0.42 | 0.65 | 1.66 | 0.91 |
| 79 | 3.32 | Sr 56% | 0.96 | 0.64 | 1.05 | 0.88 |
| 80 | 3.40 | I 84% | 0.82 | 0.50 | 0.63 | 0.65 |
| 81 | 3.42 | I 54% | 0.90 | 0.07 | 0.66 | 0.54 |
| 82 | 3.45 | Sr 49% | 0.93 | 0.41 | 1.03 | 0.79 |
| 83 | 3.46 | I 81% | 1.12 | 0.39 | 0.46 | 0.66 |
| 84 | 3.52 | I 52% | 0.86 | 0.20 | 0.31 | 0.46 |
| 85 | 3.55 | I 87% | 1.01 | 0.56 | 0.59 | 0.72 |
| 86 | 3.57 | Sr 53% | 0.93 | 0.69 | −0.01 | 0.54 |
| 87 | 3.60 | I 68% | 0.72 | 0.33 | −0.15 | 0.30 |
| 88 | 3.63 | I 90% | 1.03 | 0.96 | 1.11 | 1.03 |
| 89 | 3.65 | I 61% | 0.75 | 0.20 | 0.39 | 0.44 |
| 90 | 3.71 | I 66% | 0.49 | 0.81 | 0.60 | 0.63 |
| 91 | 3.75 | I 58% | 0.84 | 0.41 | 0.58 | 0.61 |
| 92 | 3.81 | I 54% | 0.77 | 0.26 | 0.37 | 0.47 |
| 93 | 3.87 | I 72% | 0.36 | 0.24 | 0.68 | 0.43 |
| 94 | 3.87 | I 69% | 0.36 | 0.24 | 0.68 | 0.43 |
| 95 | 3.92 | I 68% | 0.43 | 0.34 | 0.49 | 0.42 |
| 96 | 3.97 | I 94% | −0.02 | 0.02 | 0.08 | 0.03 |
| 97 | 4.10 | I 53% | 0.85 | 0.71 | 0.55 | 0.70 |
| 98 | 4.14 | I 63% | 0.83 | 0.75 | 0.62 | 0.73 |
| 99 | 4.18 | Sr 59% | 1.21 | 0.30 | 0.26 | 0.59 |
| 100 | 4.22 | I 62% | 0.85 | 0.52 | 0.48 | 0.62 |
| 101 | 4.24 | I 53% | 1.43 | 0.64 | 1.12 | 1.06 |
| 102 | 4.26 | I 67% | 0.58 | 0.21 | 0.50 | 0.43 |
| 103 | 4.32 | I 50% | 1.08 | 0.30 | 0.66 | 0.68 |
| 104 | 4.50 | I 42% | 1.15 | 0.17 | 0.44 | 0.59 |
| 105 | 4.52 | I 90% | 0.25 | 0.33 | −0.12 | 0.16 |
| 106 | 4.55 | Cu 56% | 1.22 | 0.36 | 0.84 | 0.81 |
| 107 | 4.60 | I 59% | 1.10 | 0.70 | 0.85 | 0.88 |
| 108 | 4.71 | I 96% | 0.12 | 0.03 | 0.51 | 0.22 |
| 109 | 4.73 | I 60% | 0.78 | 0.26 | 0.56 | 0.53 |
| 110 | 5.72 | Au 52% | −0.02 | −0.10 | 0.54 | 0.14 |
| 111 | 5.81 | Au 58% | −0.10 | −0.08 | 0.00 | −0.06 |
| 112 | 5.98 | Au 58% | 0.04 | 0.07 | 0.10 | 0.07 |
| 113 | 6.03 | Au 52% | 0.03 | 0.17 | −0.22 | 0.00 |
| 114 | 6.25 | Au 51% | 0.05 | −0.03 | 0.41 | 0.15 |

Over the whole mesh, with the branches numbered by frequency at each wave vector:

| Branch | Range (THz) | Mean γ | Its standard deviation | Heat capacity at 300 K (k) | Mostly |
| --- | --- | --- | --- | --- | --- |
| 1 | 0.06 to 0.54 | 1.98 | 1.58 | 0.983 | I 52% |
| 2 | 0.09 to 0.55 | 1.54 | 1.45 | 0.987 | I 44% |
| 3 | 0.14 to 0.58 | 1.58 | 1.45 | 1.000 | Hg 45% |
| 4 | 0.26 to 0.60 | 1.63 | 1.17 | 0.999 | I 43% |
| 5 | 0.29 to 0.64 | 1.51 | 1.03 | 0.999 | I 43% |
| 6 | 0.32 to 0.68 | 1.50 | 0.96 | 0.999 | I 44% |
| 7 | 0.34 to 0.72 | 1.62 | 0.77 | 0.999 | I 44% |
| 8 | 0.38 to 0.75 | 1.69 | 0.57 | 0.999 | I 44% |
| 9 | 0.39 to 0.78 | 1.52 | 0.66 | 0.999 | I 44% |
| 10 | 0.42 to 0.81 | 1.53 | 0.61 | 0.999 | I 43% |
| 11 | 0.46 to 0.83 | 1.55 | 0.57 | 0.999 | I 44% |
| 12 | 0.48 to 0.85 | 1.54 | 0.43 | 0.999 | I 44% |
| 13 | 0.50 to 0.87 | 1.60 | 0.45 | 0.999 | I 45% |
| 14 | 0.52 to 0.88 | 1.63 | 0.43 | 0.999 | I 48% |
| 15 | 0.54 to 0.92 | 1.59 | 0.34 | 0.999 | I 50% |
| 16 | 0.56 to 0.94 | 1.59 | 0.44 | 0.999 | I 61% |
| 17 | 0.58 to 0.98 | 1.45 | 0.60 | 0.998 | I 60% |
| 18 | 0.60 to 1.00 | 1.38 | 0.79 | 0.998 | I 54% |
| 19 | 0.63 to 1.05 | 1.50 | 0.59 | 0.998 | I 54% |
| 20 | 0.66 to 1.10 | 1.51 | 0.44 | 0.998 | I 56% |
| 21 | 0.68 to 1.11 | 1.52 | 0.45 | 0.998 | I 53% |
| 22 | 0.71 to 1.14 | 1.58 | 0.35 | 0.998 | I 54% |
| 23 | 0.72 to 1.16 | 1.56 | 0.35 | 0.998 | I 54% |
| 24 | 0.74 to 1.17 | 1.53 | 0.33 | 0.998 | I 55% |
| 25 | 0.76 to 1.19 | 1.54 | 0.40 | 0.998 | I 55% |
| 26 | 0.80 to 1.20 | 1.42 | 0.43 | 0.998 | I 54% |
| 27 | 0.83 to 1.21 | 1.32 | 0.50 | 0.998 | I 53% |
| 28 | 0.85 to 1.24 | 1.37 | 0.45 | 0.998 | I 55% |
| 29 | 0.86 to 1.24 | 1.39 | 0.30 | 0.997 | I 60% |
| 30 | 0.89 to 1.26 | 1.22 | 0.46 | 0.997 | I 55% |
| 31 | 0.91 to 1.29 | 1.24 | 0.46 | 0.997 | I 54% |
| 32 | 0.94 to 1.31 | 1.14 | 0.31 | 0.997 | I 61% |
| 33 | 0.99 to 1.32 | 1.33 | 0.33 | 0.997 | I 64% |
| 34 | 1.04 to 1.35 | 1.18 | 0.30 | 0.997 | I 66% |
| 35 | 1.07 to 1.37 | 1.23 | 0.29 | 0.997 | I 66% |
| 36 | 1.10 to 1.42 | 1.28 | 0.29 | 0.997 | I 65% |
| 37 | 1.12 to 1.45 | 1.30 | 0.24 | 0.996 | I 65% |
| 38 | 1.17 to 1.45 | 1.13 | 0.26 | 0.996 | I 62% |
| 39 | 1.22 to 1.47 | 1.20 | 0.28 | 0.996 | I 65% |
| 40 | 1.25 to 1.50 | 1.30 | 0.29 | 0.996 | I 61% |
| 41 | 1.27 to 1.52 | 1.04 | 0.24 | 0.996 | I 63% |
| 42 | 1.29 to 1.54 | 1.16 | 0.24 | 0.996 | I 69% |
| 43 | 1.32 to 1.59 | 1.45 | 0.40 | 0.995 | I 74% |
| 44 | 1.34 to 1.60 | 1.38 | 0.25 | 0.995 | I 73% |
| 45 | 1.36 to 1.62 | 1.25 | 0.18 | 0.995 | I 71% |
| 46 | 1.37 to 1.69 | 1.24 | 0.13 | 0.995 | I 68% |
| 47 | 1.39 to 1.70 | 1.15 | 0.13 | 0.995 | I 72% |
| 48 | 1.46 to 1.71 | 1.11 | 0.14 | 0.995 | I 69% |
| 49 | 1.48 to 1.72 | 1.23 | 0.18 | 0.995 | I 69% |
| 50 | 1.51 to 1.78 | 1.35 | 0.28 | 0.994 | I 77% |
| 51 | 1.52 to 1.87 | 1.32 | 0.25 | 0.994 | I 82% |
| 52 | 1.57 to 1.89 | 1.58 | 0.26 | 0.994 | I 69% |
| 53 | 1.58 to 1.92 | 1.05 | 0.63 | 0.993 | I 69% |
| 54 | 1.65 to 1.94 | 1.23 | 0.39 | 0.993 | I 73% |
| 55 | 1.70 to 1.96 | 1.05 | 0.19 | 0.993 | I 83% |
| 56 | 1.74 to 2.02 | 1.62 | 0.47 | 0.992 | I 77% |
| 57 | 1.81 to 2.04 | 1.31 | 0.35 | 0.992 | I 74% |
| 58 | 1.88 to 2.11 | 0.85 | 0.42 | 0.991 | I 65% |
| 59 | 1.94 to 2.12 | 0.62 | 0.10 | 0.991 | I 74% |
| 60 | 1.96 to 2.19 | 0.71 | 0.26 | 0.991 | I 83% |
| 61 | 2.03 to 2.21 | 0.42 | 0.33 | 0.990 | I 69% |
| 62 | 2.15 to 2.28 | 0.76 | 0.42 | 0.990 | I 77% |
| 63 | 2.20 to 2.34 | 0.72 | 0.28 | 0.989 | I 82% |
| 64 | 2.23 to 2.38 | 0.34 | 0.28 | 0.989 | I 57% |
| 65 | 2.41 to 2.54 | 0.78 | 0.21 | 0.987 | I 92% |
| 66 | 2.45 to 2.62 | 0.89 | 0.27 | 0.987 | I 89% |
| 67 | 2.61 to 2.74 | −0.81 | 0.34 | 0.985 | I 73% |
| 68 | 2.64 to 2.96 | 0.12 | 0.23 | 0.983 | I 83% |
| 69 | 2.82 to 3.07 | 0.19 | 0.47 | 0.981 | I 69% |
| 70 | 2.90 to 3.12 | 0.23 | 0.45 | 0.981 | I 75% |
| 71 | 2.99 to 3.13 | 0.36 | 0.23 | 0.980 | I 78% |
| 72 | 3.00 to 3.21 | 0.59 | 0.36 | 0.979 | I 67% |
| 73 | 3.02 to 3.32 | 0.62 | 0.24 | 0.979 | I 71% |
| 74 | 3.10 to 3.38 | 0.54 | 0.19 | 0.978 | I 76% |
| 75 | 3.17 to 3.40 | 0.44 | 0.17 | 0.977 | I 79% |
| 76 | 3.20 to 3.46 | 0.52 | 0.25 | 0.977 | I 69% |
| 77 | 3.26 to 3.49 | 0.58 | 0.11 | 0.976 | I 73% |
| 78 | 3.29 to 3.50 | 0.51 | 0.29 | 0.975 | I 65% |
| 79 | 3.32 to 3.53 | 0.60 | 0.18 | 0.975 | I 68% |
| 80 | 3.40 to 3.55 | 0.51 | 0.14 | 0.975 | I 74% |
| 81 | 3.42 to 3.56 | 0.52 | 0.12 | 0.974 | I 69% |
| 82 | 3.45 to 3.57 | 0.66 | 0.11 | 0.974 | I 67% |
| 83 | 3.46 to 3.60 | 0.58 | 0.15 | 0.973 | I 68% |
| 84 | 3.52 to 3.67 | 0.53 | 0.10 | 0.973 | I 60% |
| 85 | 3.54 to 3.70 | 0.51 | 0.12 | 0.972 | I 63% |
| 86 | 3.56 to 3.74 | 0.51 | 0.09 | 0.972 | I 62% |
| 87 | 3.60 to 3.76 | 0.51 | 0.11 | 0.971 | I 67% |
| 88 | 3.62 to 3.80 | 0.60 | 0.15 | 0.971 | I 71% |
| 89 | 3.64 to 3.83 | 0.52 | 0.08 | 0.970 | I 69% |
| 90 | 3.71 to 3.84 | 0.58 | 0.06 | 0.970 | I 67% |
| 91 | 3.75 to 3.87 | 0.59 | 0.07 | 0.969 | I 64% |
| 92 | 3.81 to 3.89 | 0.49 | 0.11 | 0.969 | I 67% |
| 93 | 3.84 to 3.92 | 0.49 | 0.10 | 0.968 | I 65% |
| 94 | 3.87 to 3.96 | 0.45 | 0.12 | 0.968 | I 76% |
| 95 | 3.90 to 3.99 | 0.26 | 0.17 | 0.967 | I 80% |
| 96 | 3.96 to 4.01 | 0.18 | 0.17 | 0.967 | I 89% |
| 97 | 4.01 to 4.11 | 0.61 | 0.15 | 0.966 | I 59% |
| 98 | 4.06 to 4.17 | 0.81 | 0.08 | 0.965 | I 56% |
| 99 | 4.11 to 4.23 | 0.77 | 0.10 | 0.964 | I 51% |
| 100 | 4.14 to 4.26 | 0.76 | 0.10 | 0.963 | I 60% |
| 101 | 4.19 to 4.27 | 0.92 | 0.18 | 0.963 | I 63% |
| 102 | 4.23 to 4.32 | 0.84 | 0.33 | 0.962 | I 63% |
| 103 | 4.24 to 4.36 | 0.80 | 0.09 | 0.962 | I 50% |
| 104 | 4.37 to 4.54 | 0.44 | 0.20 | 0.958 | I 60% |
| 105 | 4.51 to 4.59 | 0.47 | 0.36 | 0.957 | I 73% |
| 106 | 4.53 to 4.61 | 0.84 | 0.09 | 0.957 | Cu 41% |
| 107 | 4.57 to 4.64 | 0.79 | 0.29 | 0.956 | I 71% |
| 108 | 4.65 to 4.71 | 0.42 | 0.34 | 0.955 | I 89% |
| 109 | 4.71 to 4.74 | 0.61 | 0.06 | 0.954 | I 61% |
| 110 | 5.72 to 5.79 | 0.12 | 0.05 | 0.932 | Au 52% |
| 111 | 5.79 to 5.81 | −0.03 | 0.06 | 0.931 | Au 57% |
| 112 | 5.93 to 5.98 | 0.07 | 0.00 | 0.928 | Au 58% |
| 113 | 6.03 to 6.09 | 0.03 | 0.02 | 0.925 | Au 51% |
| 114 | 6.21 to 6.24 | 0.15 | 0.00 | 0.921 | Au 51% |

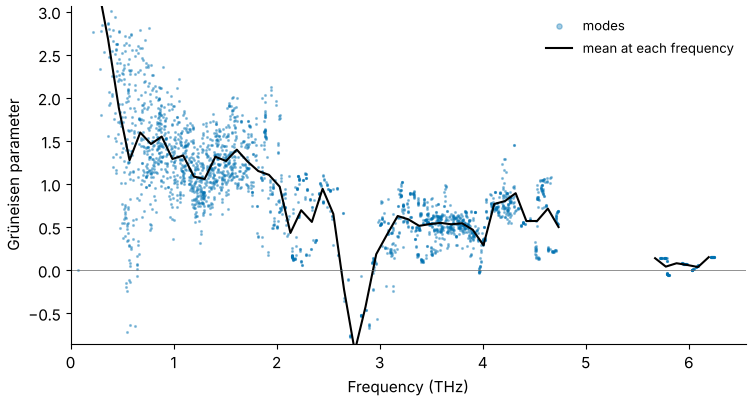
The volume Grüneisen parameters of 2,500 modes of S35 picked at random from the mesh, of which 23 lie outside the plot. A positive one softens as the crystal swells. Modes with a negative one hold 3.2% of the heat capacity at 300 K.

#### Expansion to first order

Warming at a fixed cell builds up a thermal pressure, positive in compression, whose slope with temperature is Σ c·γᵢ/V over the modes, where c is a mode's heat capacity. Letting the cell yield turns that into α = S·Σ c·γ/V. At 300 K, Cv = 2.9486 k per atom and V = 37.448 Å³ per atom, so Cv/V = 1.0871 MPa/K.

| Direction | γ, weighted by heat capacity | Thermal pressure's slope (MPa/K) | α (10⁻⁶/K) |
| --- | --- | --- | --- |
| xx | 0.988 | 1.074 | 19.99 |
| yy | 0.892 | 0.970 | 35.41 |
| zz | 0.990 | 1.076 | 37.79 |
| yz | 0.118 | 0.128 | 26.22 |
| xz | 0.125 | 0.135 | 5.57 |
| xy | 0.018 | 0.020 | 1.53 |

The first three add up to a volume coefficient of 93.2×10⁻⁶/K, and the shears are engineering strains. The tensor's principal values are 19.3, 23.9, 50.0×10⁻⁶/K. Zero-point motion alone swells the static cell by 0.37% in volume. The heat capacity at constant pressure adds T·V·α·C·α, which is 0.0819 k per atom at 300 K.

| T (K) | γ = αBV/Cv | α along a (10⁻⁶/K) | along b | along c | α volume | Volume over the static one (%) | Cp (J/(K mol of atoms)) |
| --- | --- | --- | --- | --- | --- | --- | --- |
| 30 | 1.299 | 8.20 | 24.23 | 21.10 | 59.51 | 0.463 | 11.193 |
| 40 | 1.192 | 11.00 | 27.75 | 23.32 | 68.54 | 0.528 | 14.069 |
| 50 | 1.119 | 13.10 | 29.93 | 24.94 | 74.67 | 0.599 | 16.339 |
| 75 | 1.023 | 16.27 | 32.67 | 27.48 | 83.34 | 0.798 | 19.989 |
| 100 | 0.981 | 17.81 | 33.82 | 28.80 | 87.43 | 1.012 | 21.910 |
| 125 | 0.960 | 18.63 | 34.38 | 29.54 | 89.60 | 1.234 | 23.003 |
| 150 | 0.948 | 19.11 | 34.70 | 29.97 | 90.87 | 1.460 | 23.681 |
| 200 | 0.936 | 19.61 | 35.03 | 30.44 | 92.20 | 1.918 | 24.459 |
| 250 | 0.930 | 19.85 | 35.18 | 30.67 | 92.84 | 2.380 | 24.900 |
| 300 | 0.926 | 19.99 | 35.27 | 30.80 | 93.19 | 2.846 | 25.197 |
| 350 | 0.924 | 20.07 | 35.32 | 30.87 | 93.41 | 3.312 | 25.424 |
| 400 | 0.923 | 20.12 | 35.35 | 30.92 | 93.55 | 3.780 | 25.613 |
| 450 | 0.922 | 20.16 | 35.37 | 30.96 | 93.65 | 4.248 | 25.779 |
| 500 | 0.922 | 20.19 | 35.39 | 30.98 | 93.72 | 4.716 | 25.931 |

Under 30 K the mesh is too coarse for the few modes that count. By 600 K the strain from warming has passed 1.7% in the mean or 3% in one direction, and a theory of first order gives no value.

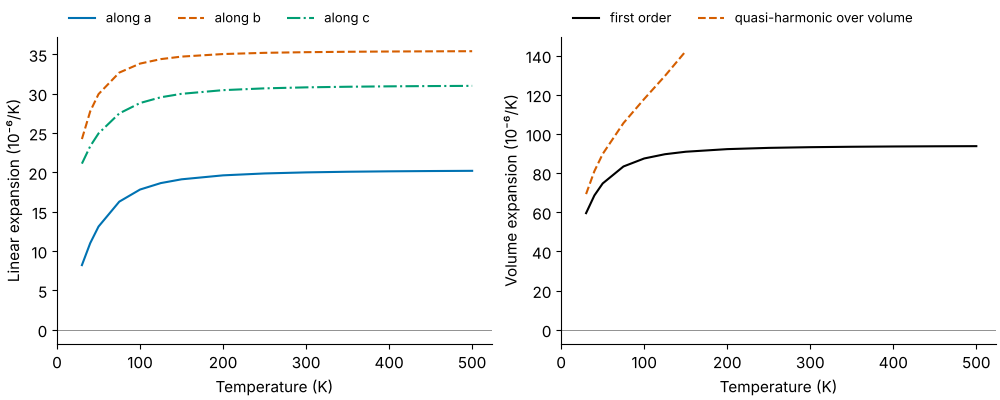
The coefficients of thermal expansion of S35, along the conventional cell's axes to first order (left) and of its volume (right). The first-order curves end before the strain from warming passes 1.7% in the mean or 3% in one direction. The quasi-harmonic curve ends where its least free energy leaves the volumes in the fit, or at 1,000 K.

#### The quasi-harmonic approximation over volume

At each of these volumes the cell's shape and the atoms were relaxed in the static potential, and the phonons were calculated again. Energies are in meV per atom, the static one being measured from the static minimum.

| Change (%) | Volume (Å³/atom) | Static energy | Static pressure (GPa) | Lowest mode (THz) | Mean (THz) | Phonons' free energy at 0 K | 300 K | 600 K | 900 K | In the fit |
| --- | --- | --- | --- | --- | --- | --- | --- | --- | --- | --- |
| −3.5 | 36.137 | 1.75 | 0.447 | 0.07 | 2.469 | 15.32 | −88.70 | −285.92 | −523.50 | yes |
| −2.0 | 36.699 | 0.55 | 0.242 | 0.07 | 2.446 | 15.18 | −89.59 | −287.69 | −526.14 | yes |
| −1.0 | 37.074 | 0.13 | 0.115 | 0.06 | 2.431 | 15.08 | −90.27 | −289.05 | −528.17 | yes |
| 0.0 | 37.448 | 0.00 | 0.000 | 0.06 | 2.415 | 14.98 | −90.99 | −290.47 | −530.30 | yes |
| 1.0 | 37.823 | 0.12 | −0.102 | 0.05 | 2.400 | 14.89 | −91.67 | −291.82 | −532.32 | yes |
| 2.0 | 38.197 | 0.47 | −0.191 | 0.05 | 2.385 | 14.79 | −92.56 | −293.58 | −534.96 | yes |
| 3.5 | 38.759 | 1.05 | −0.254 | 0.05 | 2.377 | 14.74 | −93.14 | −294.73 | −536.65 | no |
| 5.0 | 39.320 | 2.15 | −0.367 | 0.05 | 2.360 | 14.64 | −93.91 | −296.23 | −538.89 | no |
| 7.0 | 40.069 | 4.15 | −0.490 | 0.04 | 2.341 | 14.52 | −94.88 | −298.12 | −541.69 | no |
| 9.5 | 41.006 | 7.38 | −0.605 | 0.05i | 2.320 | 14.39 | −95.95 | −300.19 | −544.73 | no |

Modes that are imaginary or under 0.1 THz are left out of the sums, and take their entropy with them. So the fit uses the longest run of volumes round the static one in which a real lowest mode keeps a third of its frequency, the share that is left out changes by under 0.05%, the cell relaxed, and the results lie on smooth curves.

The static energy is fitted by a third-order Birch–Murnaghan curve, which gives the calculated pressures within 0.01 GPa, and the phonons' free energy by a parabola, which misses it at 300 K by at most 0.053 meV per atom. Their sum F is least at the equilibrium volume. There B = V·∂²F/∂V², α = (∂s/∂V)/B with s the entropy, and Cp = Cv + T·V·B·α².

| T (K) | Volume (Å³/atom) | B (GPa) | α volume (10⁻⁶/K) | The same to first order | Cp (J/(K mol of atoms)) |
| --- | --- | --- | --- | --- | --- |
| 0 | 37.5956 | 10.4 | 0.0 | 0.0 | 0.000 |
| 50 | 37.6970 | 9.9 | 89.7 | 74.7 | 16.395 |
| 75 | 37.7892 | 9.4 | 105.5 | 83.3 | 20.067 |
| 100 | 37.8953 | 9.0 | 117.8 | 87.4 | 22.026 |
| 125 | 38.0127 | 8.5 | 129.6 | 89.6 | 23.176 |
| 150 | 38.1419 | 8.0 | 142.2 | 90.9 | 23.939 |

By 200 K the least free energy has left the volumes in the fit, and no value is given.

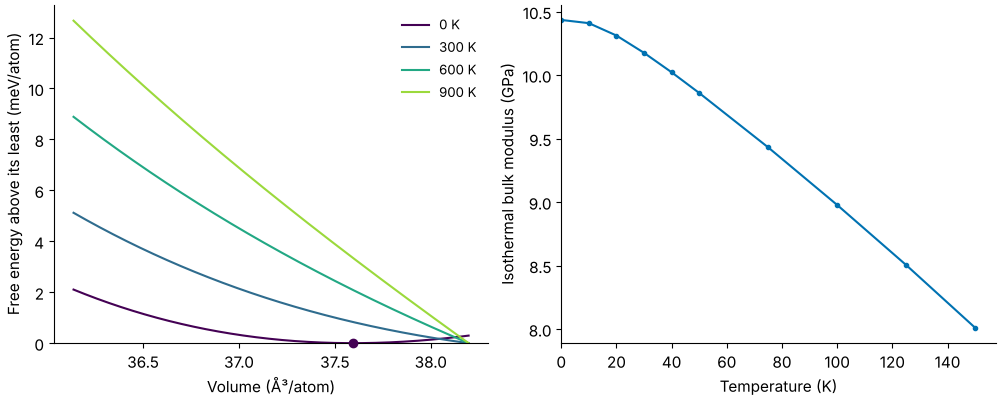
The fitted quasi-harmonic free energy of S35 against volume, each curve measured from its own lowest value, with a dot on each minimum that lies inside the range (left). The bulk modulus is the curvature at the minimum (right).

#### Error bars

The first-order calculation was repeated with a supercell of 152 atoms, a mesh of 14×4×4 and strains of ±1.0%. Its lowest mode is 0.07 THz. At 300 K the two runs give the following.

| Run | α along a (10⁻⁶/K) | along b | along c | α volume | γ = αBV/Cv | Static B (GPa) | Cp (J/(K mol of atoms)) | Entropy (J/(K mol of atoms)) |
| --- | --- | --- | --- | --- | --- | --- | --- | --- |
| Main | 19.99 | 35.27 | 30.80 | 93.19 | 0.93 | 10.81 | 25.20 | 54.63 |
| Repeated | 20.95 | 37.29 | 30.96 | 93.74 | 0.93 | 10.81 | 25.19 | 54.63 |

The route over volume ends at 150 K, so the two theories' difference there is carried to 300 K in proportion to the temperature.

| Value | Source | Arithmetic | Change |
| --- | --- | --- | --- |
| Volume expansion, first order (10⁻⁶/K) | supercell, mesh and strain | 93.74 − 93.19 | 0.55 |
| Volume expansion, first order (10⁻⁶/K) | the two theories | (142.21 − 90.87) × 300/150 | 102.68 |
| Grüneisen parameter, αBV/Cv | supercell, mesh and strain | 0.93 − 0.93 | 0.00 |
| Grüneisen parameter, αBV/Cv | the two theories | 102.68 × 0.0099, which is BV/Cv in 10⁶ K | 1.02 |
| Cp (J/(K mol of atoms)) | supercell, mesh and strain | 25.19 − 25.20 | −0.01 |
| Cp (J/(K mol of atoms)) | the expansion's bar | 2 × 102.68/93.19 × 0.68, which is Cp − Cv | 1.50 |
| Vibrational entropy (J/(K mol of atoms)) | supercell, mesh and strain | 54.63 − 54.63 | 0.00 |
| Static bulk modulus (GPa) | supercell, mesh and strain | 10.81 − 10.81 | 0.00 |

A value's bar is the root of the sum of the squares of its changes, and at least one in the last place that is printed.

### The polymorph's values

| At 300 K | Value | Error bar | The bar covers |
| --- | --- | --- | --- |
| Volume expansion, first order (10⁻⁶/K) | 93.2 | ±102.7 | supercell, mesh and strain; the two theories |
| Grüneisen parameter, αBV/Cv | 0.93 | ±1.02 | supercell, mesh and strain; the two theories |
| Cp (J/(K mol of atoms)) | 25.20 | ±1.50 | supercell, mesh and strain; the expansion's bar |
| Vibrational entropy (J/(K mol of atoms)) | 54.63 | ±0.01 | supercell, mesh and strain |
| Static bulk modulus (GPa) | 10.8 | ±0.1 | supercell, mesh and strain |
| Cp (J/(g K)) | 0.179 | ±0.011 | supercell, mesh and strain; the expansion's bar |
| Debye temperature of the hot limit, from the mean square frequency (K) | 176 | not calculated | nothing |

The linear expansion of S35 at 300 K, to first order and in 10⁻⁶/K, is:

| Run | Along a | Along b | Along c | Least principal value | Middle | Greatest |
| --- | --- | --- | --- | --- | --- | --- |
| Main | 20.0 | 35.3 | 30.8 | 19.3 | 23.9 | 50.0 |
| Repeated with other settings | 20.9 | 37.3 | 31.0 | 18.6 | 29.1 | 46.1 |

As a test, six supercells were drawn from the harmonic phonons' own distribution of displacements, with zero-point motion. This is the rms force that the harmonic constants miss in them, as a share of the whole, at the first of 100, 300 and 600 K where it passes 40%. A large share need not shift an element's mean frequency much.

| T (K) | All atoms of S35 | Cu | Sr | I | Au | Hg |
| --- | --- | --- | --- | --- | --- | --- |
| 300 | 39% | 50% | 30% | 37% | 29% | 51% |
| 600 | 52% | 56% | 39% | 49% | 46% | 65% |

No bar covers anharmonicity beyond the quasi-harmonic level or the functional's error. In S35 52% of the rms force at 600 K isn't harmonic, so its values at that temperature and above are rough. For Hg in S35 51% of the rms force isn't harmonic at 300 K, so that element's motion is rough from there. No separate long-range electric term is added to the phonons, so the splitting of longitudinal from transverse optical modes is missing at Γ and rough near it. Values above room temperature assume that the phase survives.

## Thermal conductivity of the lattice of polymorph S35

The phonons here are calculated in the learned interatomic potential that was used for the structure search.

Phonons carry heat in two ways. Each mode travels as a particle until it is scattered, which gives κ = Σ c·v·v·τ/V from its heat capacity c, group velocity v and lifetime τ. Where branches lie closer together than their widths, heat also passes between them like a wave. That second part, the coherence, comes from the terms of the Green–Kubo formula that join two different branches at one wave vector, each weighted by a Lorentzian of their difference in frequency with the sum of their widths. It is negligible in simple crystals, but its share grows with temperature, and it can dominate in large or soft cells. Both need the modes' widths, and so the cubic part of the energy.

### Polymorph S35

The structure (38 atoms in the primitive cell) is at rest in the potential, and its harmonic constants come from a supercell of 190 atoms.

#### How anharmonic it is

Six supercells were drawn at each temperature from the harmonic phonons' own distribution of displacements, with zero-point motion and without modes under 0.3 THz. The measure is the rms of the force that the harmonic constants miss, over the rms of the whole force. Perturbation theory is taken here to be rough where that passes 0.4.

| T (K) | All atoms | Cu | Sr | I | Au | Hg |
| --- | --- | --- | --- | --- | --- | --- |
| 100 | 0.225 | 0.283 | 0.181 | 0.215 | 0.193 | 0.293 |
| 300 | 0.392 | 0.503 | 0.303 | 0.368 | 0.294 | 0.511 |
| 600 | 0.516 | 0.562 | 0.393 | 0.492 | 0.463 | 0.654 |

#### Third-order force constants

Each atom of the primitive cell was moved by ±0.03 Å along each axis, together with each atom within 6.89 Å of it, in a supercell of 152 atoms. That took 49,104 supercells. From the force F on a third atom, Φ = −[F(+,+) − F(+,−) − F(−,+) + F(−,−)]/(4h²), where h is the step. The constants were kept for the 23,888 ordered sets of three atoms, the first in the primitive cell, that all lie within that range of one another. They should not depend on the order of the three, and averaging over the orders changed them by 0.91%. They should also sum to zero over any one atom, since moving the whole crystal costs nothing. The cut-off breaks that rule slightly, and restoring it changed them by 0.69%.

#### Widths

A mode decays into two others, or merges with one, at a rate given by the golden rule, and its width is that rate over 2π. The sum runs over a mesh of 117 wave vectors, of which 59 are distinct, with tetrahedra for the conservation of energy. Natural isotopes add a width that doesn't depend on temperature. Widths here are full widths in THz, and a lifetime is τ = 1/(2π × width). These are the optical modes at Γ. The rule fails for a mode that is wider than its frequency, and overstates the isotopes' width in a flat branch. No separate long-range electric term is added to the phonons, so the splitting of longitudinal from transverse optical modes is missing at Γ and rough near it.

| Mode | THz | Width at 100 K | 300 K | 600 K | From isotopes | Lifetime at 300 K (ps) |
| --- | --- | --- | --- | --- | --- | --- |
| 4 | 0.28 | 0.0055 | 0.0170 | 0.0341 | 0.0000 | 9.35 |
| 5 | 0.31 | 0.0087 | 0.0269 | 0.0540 | 0.0000 | 5.92 |
| 6 | 0.34 | 0.0069 | 0.0216 | 0.0434 | 0.0000 | 7.37 |
| 7 | 0.35 | 0.0105 | 0.0331 | 0.0664 | 0.0000 | 4.81 |
| 8 | 0.40 | 0.0066 | 0.0208 | 0.0418 | 0.0000 | 7.65 |
| 9 | 0.41 | 0.0083 | 0.0257 | 0.0515 | 0.0000 | 6.20 |
| 10 | 0.43 | 0.0106 | 0.0331 | 0.0664 | 0.0000 | 4.81 |
| 11 | 0.45 | 0.0126 | 0.0404 | 0.0812 | 0.0000 | 3.94 |
| 12 | 0.47 | 0.0066 | 0.0206 | 0.0413 | 0.0000 | 7.74 |
| 13 | 0.50 | 0.0130 | 0.0429 | 0.0867 | 0.0000 | 3.71 |
| 14 | 0.51 | 0.0061 | 0.0189 | 0.0379 | 0.0000 | 8.43 |
| 15 | 0.53 | 0.0085 | 0.0269 | 0.0542 | 0.0000 | 5.91 |
| 16 | 0.56 | 0.0065 | 0.0206 | 0.0413 | 0.0000 | 7.74 |
| 17 | 0.57 | 0.0089 | 0.0286 | 0.0576 | 0.0000 | 5.56 |
| 18 | 0.64 | 0.0118 | 0.0366 | 0.0734 | 0.0000 | 4.35 |
| 19 | 0.65 | 0.0089 | 0.0289 | 0.0583 | 0.0000 | 5.50 |
| 20 | 0.67 | 0.0124 | 0.0386 | 0.0776 | 0.0000 | 4.12 |
| 21 | 0.68 | 0.0091 | 0.0284 | 0.0571 | 0.0000 | 5.60 |
| 22 | 0.71 | 0.0108 | 0.0352 | 0.0709 | 0.0000 | 4.52 |
| 23 | 0.74 | 0.0126 | 0.0403 | 0.0812 | 0.0000 | 3.95 |
| 24 | 0.76 | 0.0150 | 0.0464 | 0.0931 | 0.0000 | 3.43 |
| 25 | 0.81 | 0.0132 | 0.0412 | 0.0827 | 0.0000 | 3.86 |
| 26 | 0.83 | 0.0143 | 0.0446 | 0.0896 | 0.0000 | 3.57 |
| 27 | 0.85 | 0.0104 | 0.0342 | 0.0690 | 0.0000 | 4.66 |
| 28 | 0.86 | 0.0118 | 0.0382 | 0.0771 | 0.0000 | 4.16 |
| 29 | 0.87 | 0.0187 | 0.0582 | 0.1168 | 0.0000 | 2.74 |
| 30 | 0.89 | 0.0122 | 0.0402 | 0.0813 | 0.0000 | 3.95 |
| 31 | 0.91 | 0.0129 | 0.0414 | 0.0835 | 0.0000 | 3.84 |
| 32 | 0.99 | 0.0097 | 0.0297 | 0.0594 | 0.0000 | 5.36 |
| 33 | 1.01 | 0.0196 | 0.0616 | 0.1238 | 0.0000 | 2.58 |
| 34 | 1.04 | 0.0182 | 0.0565 | 0.1134 | 0.0000 | 2.82 |
| 35 | 1.07 | 0.0137 | 0.0423 | 0.0849 | 0.0000 | 3.76 |
| 36 | 1.10 | 0.0153 | 0.0483 | 0.0971 | 0.0000 | 3.30 |
| 37 | 1.16 | 0.0226 | 0.0702 | 0.1409 | 0.0000 | 2.27 |
| 38 | 1.19 | 0.0210 | 0.0661 | 0.1328 | 0.0000 | 2.41 |
| 39 | 1.22 | 0.0268 | 0.0843 | 0.1695 | 0.0000 | 1.89 |
| 40 | 1.27 | 0.0166 | 0.0528 | 0.1061 | 0.0000 | 3.02 |
| 41 | 1.27 | 0.0248 | 0.0762 | 0.1529 | 0.0000 | 2.09 |
| 42 | 1.30 | 0.0187 | 0.0594 | 0.1196 | 0.0001 | 2.67 |
| 43 | 1.33 | 0.0140 | 0.0434 | 0.0871 | 0.0000 | 3.66 |
| 44 | 1.35 | 0.0162 | 0.0499 | 0.1000 | 0.0000 | 3.19 |
| 45 | 1.36 | 0.0305 | 0.0969 | 0.1949 | 0.0000 | 1.64 |
| 46 | 1.38 | 0.0198 | 0.0613 | 0.1229 | 0.0000 | 2.60 |
| 47 | 1.39 | 0.0235 | 0.0716 | 0.1434 | 0.0000 | 2.22 |
| 48 | 1.47 | 0.0238 | 0.0726 | 0.1456 | 0.0000 | 2.19 |
| 49 | 1.48 | 0.0284 | 0.0869 | 0.1741 | 0.0000 | 1.83 |
| 50 | 1.52 | 0.0443 | 0.1343 | 0.2689 | 0.0000 | 1.18 |
| 51 | 1.53 | 0.0223 | 0.0696 | 0.1397 | 0.0000 | 2.29 |
| 52 | 1.57 | 0.0434 | 0.1312 | 0.2626 | 0.0000 | 1.21 |
| 53 | 1.59 | 0.0306 | 0.0950 | 0.1907 | 0.0000 | 1.67 |
| 54 | 1.68 | 0.0216 | 0.0670 | 0.1344 | 0.0000 | 2.38 |
| 55 | 1.71 | 0.0173 | 0.0531 | 0.1064 | 0.0000 | 3.00 |
| 56 | 1.74 | 0.0231 | 0.0700 | 0.1401 | 0.0001 | 2.27 |
| 57 | 1.80 | 0.0307 | 0.0971 | 0.1953 | 0.0000 | 1.64 |
| 58 | 1.88 | 0.0244 | 0.0740 | 0.1481 | 0.0000 | 2.15 |
| 59 | 1.93 | 0.0219 | 0.0686 | 0.1377 | 0.0000 | 2.32 |
| 60 | 1.97 | 0.0262 | 0.0802 | 0.1608 | 0.0002 | 1.98 |
| 61 | 2.03 | 0.0352 | 0.1111 | 0.2234 | 0.0000 | 1.43 |
| 62 | 2.15 | 0.0232 | 0.0729 | 0.1465 | 0.0120 | 1.87 |
| 63 | 2.21 | 0.0315 | 0.0999 | 0.2009 | 0.0000 | 1.59 |
| 64 | 2.23 | 0.0201 | 0.0639 | 0.1285 | 0.0000 | 2.49 |
| 65 | 2.54 | 0.0679 | 0.2096 | 0.4204 | 0.0000 | 0.759 |
| 66 | 2.59 | 0.0909 | 0.2805 | 0.5626 | 0.0000 | 0.567 |
| 67 | 2.61 | 0.1074 | 0.3317 | 0.6654 | 0.0000 | 0.480 |
| 68 | 2.65 | 0.0806 | 0.2470 | 0.4950 | 0.0000 | 0.644 |
| 69 | 2.81 | 0.0978 | 0.3026 | 0.6070 | 0.0001 | 0.526 |
| 70 | 2.89 | 0.1238 | 0.3830 | 0.7684 | 0.0000 | 0.415 |
| 71 | 2.98 | 0.1051 | 0.3294 | 0.6617 | 0.0000 | 0.483 |
| 72 | 3.00 | 0.0738 | 0.2285 | 0.4584 | 0.0001 | 0.696 |
| 73 | 3.02 | 0.0570 | 0.1761 | 0.3532 | 0.0004 | 0.902 |
| 74 | 3.11 | 0.0497 | 0.1538 | 0.3086 | 0.0001 | 1.03 |
| 75 | 3.17 | 0.0649 | 0.1985 | 0.3979 | 0.0000 | 0.802 |
| 76 | 3.20 | 0.0873 | 0.2626 | 0.5255 | 0.0015 | 0.603 |
| 77 | 3.27 | 0.3055 | 0.9452 | 1.8962 | 0.0000 | 0.168 |
| 78 | 3.28 | 0.0711 | 0.2209 | 0.4433 | 0.0001 | 0.720 |
| 79 | 3.32 | 0.0799 | 0.2370 | 0.4735 | 0.0014 | 0.668 |
| 80 | 3.40 | 0.0428 | 0.1294 | 0.2590 | 0.0008 | 1.22 |
| 81 | 3.42 | 0.0599 | 0.1847 | 0.3705 | 0.0062 | 0.834 |
| 82 | 3.45 | 0.0681 | 0.2025 | 0.4046 | 0.0000 | 0.786 |
| 83 | 3.46 | 0.0532 | 0.1611 | 0.3225 | 0.0002 | 0.987 |
| 84 | 3.52 | 0.1504 | 0.4594 | 0.9207 | 0.0021 | 0.345 |
| 85 | 3.55 | 0.0452 | 0.1353 | 0.2706 | 0.0001 | 1.18 |
| 86 | 3.57 | 0.1042 | 0.3052 | 0.6091 | 0.0020 | 0.518 |
| 87 | 3.60 | 0.1003 | 0.2943 | 0.5874 | 0.0001 | 0.541 |
| 88 | 3.63 | 0.0827 | 0.2465 | 0.4927 | 0.0001 | 0.645 |
| 89 | 3.65 | 0.1140 | 0.3435 | 0.6873 | 0.0014 | 0.461 |
| 90 | 3.71 | 0.5848 | 1.7444 | 3.4872 | 0.0001 | 0.0912 |
| 91 | 3.75 | 0.0960 | 0.2852 | 0.5700 | 0.0005 | 0.557 |
| 92 | 3.81 | 0.0732 | 0.2168 | 0.4331 | 0.0028 | 0.725 |
| 93 | 3.87 | 0.0655 | 0.1915 | 0.3822 | 0.0006 | 0.828 |
| 94 | 3.87 | 0.0674 | 0.1988 | 0.3970 | 0.0005 | 0.798 |
| 95 | 3.92 | 0.0927 | 0.2688 | 0.5359 | 0.0006 | 0.591 |
| 96 | 3.97 | 0.0248 | 0.0725 | 0.1446 | 0.0001 | 2.19 |
| 97 | 4.10 | 0.1261 | 0.3657 | 0.7290 | 0.0013 | 0.434 |
| 98 | 4.14 | 0.1113 | 0.3205 | 0.6384 | 0.0003 | 0.496 |
| 99 | 4.18 | 0.0580 | 0.1670 | 0.3327 | 0.0014 | 0.945 |
| 100 | 4.22 | 0.0773 | 0.2229 | 0.4441 | 0.0008 | 0.711 |
| 101 | 4.24 | 0.2228 | 0.6468 | 1.2894 | 0.0008 | 0.246 |
| 102 | 4.26 | 0.0600 | 0.1733 | 0.3452 | 0.0021 | 0.908 |
| 103 | 4.32 | 0.1847 | 0.5319 | 1.0594 | 0.0001 | 0.299 |
| 104 | 4.50 | 0.1031 | 0.2941 | 0.5853 | 0.0001 | 0.541 |
| 105 | 4.52 | 0.0446 | 0.1300 | 0.2594 | 0.0003 | 1.22 |
| 106 | 4.55 | 0.1358 | 0.3866 | 0.7693 | 0.0074 | 0.404 |
| 107 | 4.60 | 0.1346 | 0.3829 | 0.7617 | 0.0034 | 0.412 |
| 108 | 4.71 | 0.0200 | 0.0577 | 0.1151 | 0.0007 | 2.72 |
| 109 | 4.73 | 0.1391 | 0.3915 | 0.7780 | 0.0133 | 0.393 |
| 110 | 5.72 | 0.0120 | 0.0347 | 0.0692 | 0.0000 | 4.59 |
| 111 | 5.81 | 0.0056 | 0.0156 | 0.0309 | 0.0000 | 10.2 |
| 112 | 5.98 | 0.0057 | 0.0155 | 0.0307 | 0.0000 | 10.3 |
| 113 | 6.03 | 0.0091 | 0.0244 | 0.0483 | 0.0000 | 6.51 |
| 114 | 6.25 | 0.0087 | 0.0243 | 0.0482 | 0.0000 | 6.56 |

Over the whole mesh at 300 K, with the branches numbered by frequency and the means weighted by heat capacity:

| Branch | Mean THz | Heat capacity (kJ/(m³ K)) | Mean speed (km/s) | Mean width (THz) | Particle conductivity (mW/(m K)) |
| --- | --- | --- | --- | --- | --- |
| 1 | 0.38 | 9.6 | 0.446 | 0.0183 | 13.1 |
| 2 | 0.43 | 9.6 | 0.432 | 0.0235 | 13.0 |
| 3 | 0.47 | 9.6 | 0.362 | 0.0250 | 6.3 |
| 4 | 0.50 | 9.7 | 0.301 | 0.0268 | 4.0 |
| 5 | 0.52 | 9.7 | 0.347 | 0.0264 | 4.6 |
| 6 | 0.56 | 9.7 | 0.361 | 0.0301 | 4.9 |
| 7 | 0.60 | 9.7 | 0.327 | 0.0322 | 3.5 |
| 8 | 0.62 | 9.7 | 0.335 | 0.0306 | 3.4 |
| 9 | 0.65 | 9.7 | 0.347 | 0.0369 | 3.0 |
| 10 | 0.67 | 9.7 | 0.356 | 0.0361 | 3.0 |
| 11 | 0.69 | 9.7 | 0.331 | 0.0388 | 2.5 |
| 12 | 0.72 | 9.7 | 0.321 | 0.0363 | 2.6 |
| 13 | 0.74 | 9.7 | 0.327 | 0.0371 | 2.6 |
| 14 | 0.76 | 9.7 | 0.354 | 0.0346 | 3.7 |
| 15 | 0.78 | 9.7 | 0.360 | 0.0372 | 3.0 |
| 16 | 0.81 | 9.7 | 0.340 | 0.0334 | 2.9 |
| 17 | 0.83 | 9.7 | 0.345 | 0.0315 | 2.8 |
| 18 | 0.86 | 9.7 | 0.352 | 0.0343 | 2.8 |
| 19 | 0.88 | 9.7 | 0.354 | 0.0347 | 2.5 |
| 20 | 0.91 | 9.7 | 0.381 | 0.0367 | 2.6 |
| 21 | 0.93 | 9.7 | 0.394 | 0.0361 | 3.0 |
| 22 | 0.95 | 9.7 | 0.372 | 0.0378 | 2.6 |
| 23 | 0.97 | 9.7 | 0.389 | 0.0408 | 2.5 |
| 24 | 0.99 | 9.7 | 0.354 | 0.0456 | 1.9 |
| 25 | 1.01 | 9.7 | 0.385 | 0.0459 | 2.3 |
| 26 | 1.03 | 9.7 | 0.360 | 0.0425 | 2.2 |
| 27 | 1.05 | 9.7 | 0.336 | 0.0411 | 2.2 |
| 28 | 1.07 | 9.7 | 0.342 | 0.0412 | 2.1 |
| 29 | 1.09 | 9.7 | 0.347 | 0.0435 | 2.3 |
| 30 | 1.11 | 9.7 | 0.327 | 0.0438 | 1.9 |
| 31 | 1.13 | 9.7 | 0.320 | 0.0436 | 1.5 |
| 32 | 1.16 | 9.7 | 0.289 | 0.0536 | 1.0 |
| 33 | 1.20 | 9.7 | 0.302 | 0.0693 | 1.2 |
| 34 | 1.22 | 9.7 | 0.303 | 0.0576 | 1.5 |
| 35 | 1.24 | 9.7 | 0.293 | 0.0589 | 1.1 |
| 36 | 1.27 | 9.7 | 0.300 | 0.0689 | 1.5 |
| 37 | 1.29 | 9.7 | 0.310 | 0.0657 | 1.3 |
| 38 | 1.33 | 9.7 | 0.229 | 0.0654 | 0.7 |
| 39 | 1.35 | 9.7 | 0.226 | 0.0715 | 0.6 |
| 40 | 1.38 | 9.7 | 0.195 | 0.0865 | 0.4 |
| 41 | 1.40 | 9.7 | 0.237 | 0.0660 | 0.9 |
| 42 | 1.43 | 9.7 | 0.206 | 0.0682 | 0.5 |
| 43 | 1.46 | 9.7 | 0.241 | 0.0710 | 0.7 |
| 44 | 1.49 | 9.7 | 0.258 | 0.0813 | 0.9 |
| 45 | 1.51 | 9.7 | 0.280 | 0.0753 | 1.3 |
| 46 | 1.54 | 9.7 | 0.288 | 0.0820 | 0.8 |
| 47 | 1.56 | 9.7 | 0.267 | 0.0724 | 0.7 |
| 48 | 1.58 | 9.7 | 0.194 | 0.0801 | 0.4 |
| 49 | 1.60 | 9.6 | 0.216 | 0.0898 | 0.4 |
| 50 | 1.64 | 9.6 | 0.237 | 0.0889 | 0.6 |
| 51 | 1.69 | 9.6 | 0.310 | 0.0901 | 1.2 |
| 52 | 1.74 | 9.6 | 0.302 | 0.0885 | 0.8 |
| 53 | 1.77 | 9.6 | 0.279 | 0.0929 | 0.6 |
| 54 | 1.80 | 9.6 | 0.269 | 0.0840 | 0.6 |
| 55 | 1.84 | 9.6 | 0.226 | 0.0962 | 0.6 |
| 56 | 1.88 | 9.6 | 0.263 | 0.1203 | 0.4 |
| 57 | 1.94 | 9.6 | 0.210 | 0.1221 | 0.4 |
| 58 | 2.00 | 9.6 | 0.169 | 0.0936 | 0.2 |
| 59 | 2.03 | 9.6 | 0.151 | 0.0883 | 0.2 |
| 60 | 2.07 | 9.6 | 0.212 | 0.0797 | 0.5 |
| 61 | 2.14 | 9.6 | 0.201 | 0.0751 | 0.7 |
| 62 | 2.22 | 9.6 | 0.124 | 0.0914 | 0.2 |
| 63 | 2.27 | 9.6 | 0.177 | 0.0896 | 0.3 |
| 64 | 2.31 | 9.6 | 0.137 | 0.0660 | 0.3 |
| 65 | 2.46 | 9.6 | 0.138 | 0.1095 | 0.2 |
| 66 | 2.52 | 9.6 | 0.166 | 0.1356 | 0.1 |
| 67 | 2.70 | 9.6 | 0.186 | 0.3379 | 0.1 |
| 68 | 2.88 | 9.5 | 0.335 | 0.2693 | 0.4 |
| 69 | 2.98 | 9.5 | 0.236 | 0.3020 | 0.2 |
| 70 | 3.04 | 9.5 | 0.281 | 0.2944 | 0.3 |
| 71 | 3.08 | 9.5 | 0.132 | 0.3717 | 0.1 |
| 72 | 3.13 | 9.5 | 0.217 | 0.2759 | 0.2 |
| 73 | 3.19 | 9.5 | 0.314 | 0.2852 | 0.3 |
| 74 | 3.23 | 9.5 | 0.329 | 0.2283 | 0.4 |
| 75 | 3.29 | 9.5 | 0.249 | 0.2210 | 0.3 |
| 76 | 3.34 | 9.5 | 0.269 | 0.2621 | 0.2 |
| 77 | 3.38 | 9.5 | 0.211 | 0.3763 | 0.2 |
| 78 | 3.41 | 9.5 | 0.184 | 0.2650 | 0.1 |
| 79 | 3.45 | 9.5 | 0.241 | 0.2002 | 0.3 |
| 80 | 3.48 | 9.5 | 0.122 | 0.2276 | 0.0 |
| 81 | 3.50 | 9.5 | 0.122 | 0.2278 | 0.0 |
| 82 | 3.53 | 9.4 | 0.146 | 0.1739 | 0.2 |
| 83 | 3.56 | 9.4 | 0.198 | 0.1972 | 0.2 |
| 84 | 3.60 | 9.4 | 0.197 | 0.2647 | 0.1 |
| 85 | 3.65 | 9.4 | 0.142 | 0.2382 | 0.1 |
| 86 | 3.68 | 9.4 | 0.199 | 0.2701 | 0.1 |
| 87 | 3.70 | 9.4 | 0.165 | 0.4204 | 0.1 |
| 88 | 3.73 | 9.4 | 0.179 | 0.4326 | 0.1 |
| 89 | 3.76 | 9.4 | 0.184 | 0.4883 | 0.1 |
| 90 | 3.79 | 9.4 | 0.138 | 0.6451 | 0.0 |
| 91 | 3.82 | 9.4 | 0.149 | 0.3553 | 0.0 |
| 92 | 3.85 | 9.4 | 0.134 | 0.2664 | 0.0 |
| 93 | 3.89 | 9.4 | 0.125 | 0.2847 | 0.0 |
| 94 | 3.92 | 9.4 | 0.127 | 0.2072 | 0.1 |
| 95 | 3.95 | 9.4 | 0.093 | 0.1475 | 0.0 |
| 96 | 3.98 | 9.4 | 0.054 | 0.0967 | 0.0 |
| 97 | 4.05 | 9.4 | 0.110 | 0.2274 | 0.1 |
| 98 | 4.11 | 9.4 | 0.171 | 0.3032 | 0.1 |
| 99 | 4.17 | 9.3 | 0.143 | 0.3127 | 0.1 |
| 100 | 4.20 | 9.3 | 0.199 | 0.3030 | 0.1 |
| 101 | 4.23 | 9.3 | 0.108 | 0.4065 | 0.0 |
| 102 | 4.27 | 9.3 | 0.112 | 0.5501 | 0.0 |
| 103 | 4.30 | 9.3 | 0.185 | 0.4826 | 0.0 |
| 104 | 4.47 | 9.3 | 0.281 | 0.2686 | 0.2 |
| 105 | 4.54 | 9.3 | 0.054 | 0.2581 | 0.0 |
| 106 | 4.55 | 9.3 | 0.101 | 0.4042 | 0.0 |
| 107 | 4.61 | 9.3 | 0.081 | 0.2902 | 0.0 |
| 108 | 4.68 | 9.3 | 0.061 | 0.1269 | 0.0 |
| 109 | 4.72 | 9.3 | 0.038 | 0.4093 | 0.0 |
| 110 | 5.76 | 9.0 | 0.054 | 0.0362 | 0.0 |
| 111 | 5.80 | 9.0 | 0.021 | 0.0197 | 0.0 |
| 112 | 5.95 | 9.0 | 0.042 | 0.0156 | 0.1 |
| 113 | 6.06 | 9.0 | 0.053 | 0.0342 | 0.0 |
| 114 | 6.23 | 8.9 | 0.028 | 0.0266 | 0.0 |

The heat capacity comes to 1.09 MJ/(m³ K), and the last column to 0.140 W/(m K). The mean mode moves at 0.24 km/s and has a width of 0.15 THz, against a mean spacing between branches of 6.24/114 = 0.055 THz. Weighted by the particle conductivity, the median speed is 0.64 km/s, the median lifetime 5.1 ps and the median mean free path 3.1 nm.

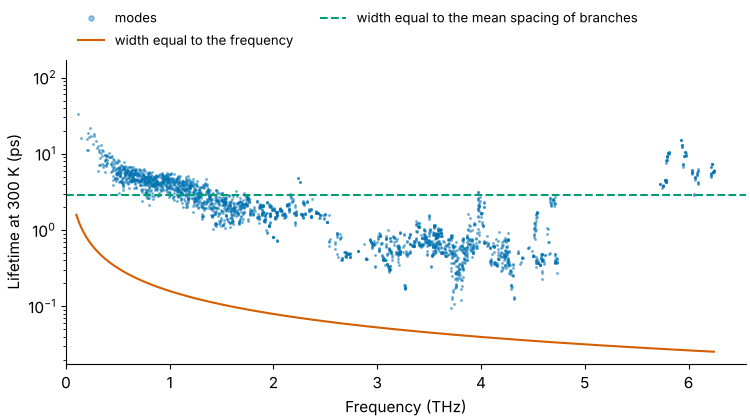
The lifetimes at 300 K of 2,500 modes of S35, picked at random from the mesh's distinct wave vectors. Modes below the dashed line overlap their neighbours, as do some above it where branches crowd. Below the solid line a mode would hardly oscillate, and none of those drawn lies there.

#### The conductivity

Conductivities are in W/(m K). x, y and z are the Cartesian axes in which the conventional cell's unit vectors are a = (1.000, 0.000, 0.000), b = (−0.058, 0.998, 0.000), c = (−0.063, −0.255, 0.965).

| T (K) | xx | yy | zz | yz | xz | xy | Mean as particles | Mean between branches | Mean in total | Width ÷ frequency, capped at 100%, mean by heat capacity |
| --- | --- | --- | --- | --- | --- | --- | --- | --- | --- | --- |
| 50 | 2.349 | 0.194 | 0.258 | 0.027 | 0.016 | 0.021 | 0.899 | 0.035 | 0.933 | 0.9% |
| 100 | 1.187 | 0.119 | 0.162 | 0.018 | 0.010 | 0.012 | 0.428 | 0.061 | 0.489 | 1.9% |
| 150 | 0.826 | 0.102 | 0.141 | 0.015 | 0.008 | 0.010 | 0.282 | 0.074 | 0.356 | 2.9% |
| 200 | 0.649 | 0.096 | 0.133 | 0.014 | 0.007 | 0.009 | 0.211 | 0.082 | 0.293 | 3.9% |
| 300 | 0.475 | 0.094 | 0.130 | 0.012 | 0.006 | 0.009 | 0.140 | 0.093 | 0.233 | 5.8% |
| 400 | 0.388 | 0.097 | 0.132 | 0.011 | 0.005 | 0.010 | 0.105 | 0.100 | 0.205 | 7.8% |
| 500 | 0.336 | 0.100 | 0.135 | 0.010 | 0.004 | 0.010 | 0.084 | 0.107 | 0.190 | 9.7% |
| 600 | 0.302 | 0.104 | 0.138 | 0.009 | 0.003 | 0.011 | 0.070 | 0.112 | 0.182 | 11.7% |
| 750 | 0.269 | 0.111 | 0.144 | 0.007 | 0.002 | 0.012 | 0.056 | 0.119 | 0.175 | 14.6% |
| 900 | 0.247 | 0.118 | 0.150 | 0.006 | 0.001 | 0.013 | 0.047 | 0.125 | 0.172 | 17.5% |

At 300 K the principal values are 0.0904, 0.134 and 0.475, and the terms between branches give 40% of the mean. From 300 to 600 K the mean goes as T to the power −0.36, where particles with a classical heat capacity would give −1. The value at 50 K hangs on few modes, and is the least sure.

With the heat capacity C, the mean conductivity gives the diffusivity κ/C, which sets how fast a change of temperature spreads, and the effusivity √(κC), which sets how much heat a surface takes up.

| T (K) | κ (W/(m K)) | C (MJ/(m³ K)) | Diffusivity (mm²/s) | Effusivity (W √s/(m² K)) |
| --- | --- | --- | --- | --- |
| 100 | 0.489 | 0.963 | 0.508 | 690 |
| 300 | 0.233 | 1.09 | 0.214 | 500 |
| 600 | 0.182 | 1.10 | 0.165 | 450 |

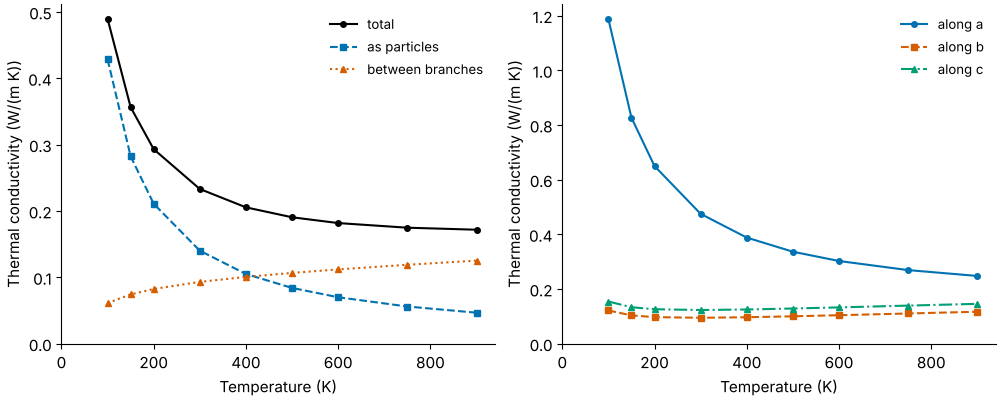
The lattice's thermal conductivity of S35, from the first run (on a mesh, with Lorentzian lines), as the mean over directions with its two parts (left), and in total along the conventional cell's axes (right).

#### Which phonons carry it

| Frequency (THz) | Particle conductivity at 300 K (mW/(m K)) |
| --- | --- |
| 0.00 to 0.31 | 19.8 |
| 0.31 to 0.62 | 41.6 |
| 0.62 to 0.94 | 34.1 |
| 0.94 to 1.25 | 22.1 |
| 1.25 to 1.56 | 8.5 |
| 1.56 to 1.87 | 5.7 |
| 1.87 to 2.19 | 2.0 |
| 2.19 to 2.50 | 1.0 |
| 2.50 to 2.81 | 0.4 |
| 2.81 to 3.12 | 1.0 |
| 3.12 to 3.44 | 1.4 |
| 3.44 to 3.75 | 1.1 |
| 3.75 to 4.06 | 0.4 |
| 4.06 to 4.37 | 0.3 |
| 4.37 to 4.68 | 0.2 |
| 4.68 to 5.00 | 0.0 |
| 5.00 to 5.31 | 0.0 |
| 5.31 to 5.62 | 0.0 |
| 5.62 to 5.93 | 0.1 |
| 5.93 to 6.25 | 0.1 |

| Mean free path up to (nm) | Share of the particle conductivity |
| --- | --- |
| 0.12 | 0.4% |
| 0.24 | 1.6% |
| 0.48 | 5.2% |
| 0.96 | 11.5% |
| 1.9 | 28.3% |
| 3.9 | 60.6% |
| 7.7 | 80.1% |
| 15 | 91.9% |
| 31 | 97.6% |

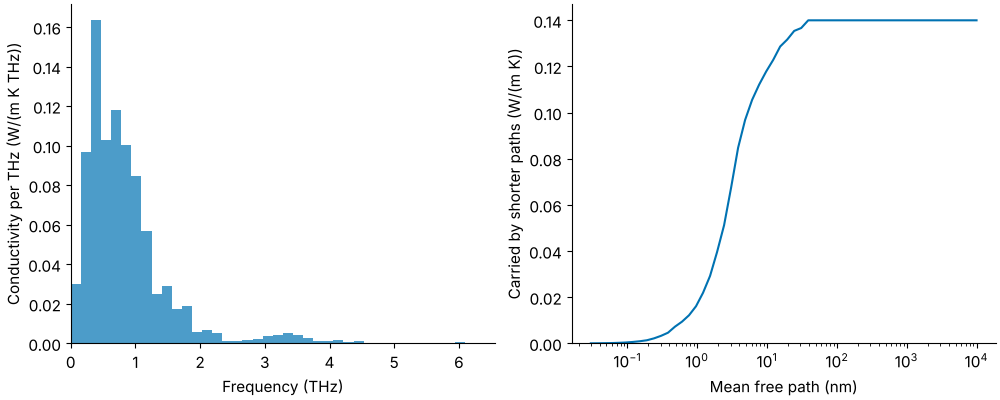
Which phonons of S35 carry the particle part of the conductivity at 300 K, by frequency (left) and accumulated over mean free path (right). Half of it comes from under 0.7 THz, and half from paths shorter than 3.1 nm.

Walls a distance L apart add a rate of about v/L to each mode. This is the mean conductivity with them, taking the terms between branches as unchanged, beside that of an isotopically pure crystal.

| T (K) | Large crystal | L = 10 nm | L = 30 nm | L = 100 nm | L = 1,000 nm | No isotopes |
| --- | --- | --- | --- | --- | --- | --- |
| 100 | 0.489 | 0.272 | 0.364 | 0.434 | 0.482 | 0.490 |
| 300 | 0.233 | 0.193 | 0.214 | 0.226 | 0.232 | 0.233 |
| 600 | 0.182 | 0.169 | 0.176 | 0.180 | 0.181 | 0.182 |

#### Convergence

At 300 K, as means over directions in W/(m K):

| Run | Wave vectors | Range of the constants (Å) | As particles | Between branches | Total |
| --- | --- | --- | --- | --- | --- |
| Main | 117 | 6.89 | 0.140 | 0.093 | 0.233 |
| Coarser mesh | 54 | 6.89 | 0.131 | 0.093 | 0.224 |
| Coarser mesh and shorter range | 54 | 5.66 | 0.118 | 0.094 | 0.211 |

The runs' differences give an error bar on the mean at 300 K. Where the finer mesh gives more, what a mesh misses is taken to go as its spacing.

| Source | Arithmetic | Change (W/(m K)) |
| --- | --- | --- |
| Mesh, carried on to an endless one | (0.233 − 0.224)/(∛(117/54) − 1) | 0.031 |
| Range of the constants | 0.211 − 0.224 | −0.013 |

The root of the sum of their squares is 0.034 W/(m K).

A finite mesh misses the longest sound waves, and relaxation times treat collisions that keep the crystal momentum as if they resisted the flow. Both tend to make the value too low, and leaving out four-phonon scattering and defects makes it too high.

### The polymorph's values

At 300 K the mean is 0.23 ± 0.03 W/(m K). That bar is the mean's alone, and covers the mesh and the range of the third-order constants, but those constants weren't tested against DFT for S35. It doesn't cover the harmonic supercell's size, four-phonon scattering, the shift of frequencies with temperature or defects, which may matter more.

At 300 K S35 conducts 0.475, 0.0944 and 0.123 W/(m K) along its conventional axes a, b and c. Half of its particle part comes from mean free paths under 3.1 nm, and grains of 30 nm would bring the mean down to 0.214 W/(m K).

The formula for the coherence counts beating within one layer, chain or molecular unit as flow, even where no force joins that unit to the next. So it can overstate the conductivity across weak bonds, and with it the mean, which the bar doesn't cover. In S35 52% of the rms force at 600 K isn't harmonic, so its values at that temperature and above are rough. For Hg in S35 51% of the rms force isn't harmonic at 300 K, so that element's motion is rough from there. No separate long-range electric term is added to the phonons, so the splitting of longitudinal from transverse optical modes is missing at Γ and rough near it. The values are for a perfect crystal, and assume that the phase survives at each temperature.

The mesh misses the longest sound waves, which its part of the bar doesn't cover. In other structures that left the conductivity too low as a rule, most of all when cold. The Lorentzian lines also overstate the terms between branches, by up to 5% of the mean at 300 K in a rough test with damped oscillators, and by more when hot.

Further known sources of error: the Lorentzian lines, which overstate the terms between branches.

## Powder patterns and thermal motion of polymorph S35

DFT here is VASP in r²SCAN+rVV10.

The phonons here are calculated in the learned interatomic potential that was used for the structure search.

A powder pattern is how a laboratory would recognise the phase. The lines' places follow from the cell by Bragg's law, λ = 2d sin θ, and their strengths from the structure factor F = Σ f·exp(−2π² g·U·g)·exp(2πi g·r), summed over the atoms. Here g is the reciprocal vector of length 1/d, r an atom's place, U its tensor of mean square displacements, and f its scattering strength. For X-rays f starts at the atomic number and falls with sin θ/λ, and for neutrons it's a fixed length, which doesn't grow with the atomic number. Both come from standard tables for neutral, natural atoms. The wavelength is set to λ = 1.5406 Å (copper Kα₁) throughout.

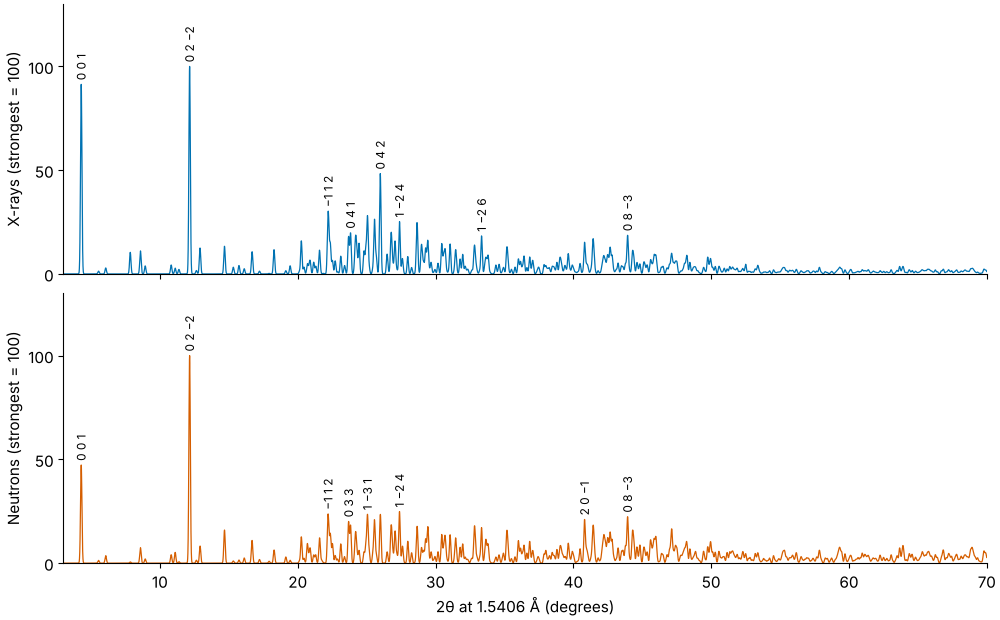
The calculated powder pattern of S35, for X-rays (top) and neutrons (bottom). Lines are given a full width of 0.12°, and some strong peaks are labelled, in the conventional cell of S35, by the reflection that adds the most at their top.

### Polymorph S35

DFT's static cell, in P1, has a = 4.403, b = 16.341 and c = 21.143 Å, with α = 105.2°, β = 93.4° and γ = 93.7°. The thermal strain comes from the learned potential's phonons in twelve strained cells. To first order it is the elastic compliance times Σ E·γ/V, where E is a mode's energy with its zero-point part, γ its Grüneisen tensor and V the volume. At 300 K that gives 0.62%, 1.07% and 0.94% along a, b and c. The cell then has a = 4.430, b = 16.516 and c = 21.341 Å, with α = 104.8°, β = 93.3° and γ = 93.6°, which is 2.9% larger in volume. The fractional coordinates are left as DFT's.

#### Thermal motion

An atom of mass m has U = Σ E·e·e*/(m·ω²), averaged over the mesh's wave vectors and summed over the branches, where E is a mode's energy with its zero-point part and e the atom's part of its eigenvector. These come from the learned potential's harmonic phonons, on a mesh of 20×6×4. A finite mesh misses a little of the longest waves' motion. At 300 K the distinct sites have the following, in Å², with B = 8π²U for the mean.

| Element and Wyckoff letter | x | y | z | Least U | Middle | Greatest | Mean U | B |
| --- | --- | --- | --- | --- | --- | --- | --- | --- |
| Cu a | 0.5144 | 0.9675 | 0.8116 | 0.0326 | 0.0500 | 0.0559 | 0.0462 | 3.64 |
| Cu a | 0.8366 | 0.8370 | 0.4760 | 0.0317 | 0.0449 | 0.0499 | 0.0422 | 3.33 |
| Sr a | 0.4600 | 0.4329 | 0.6763 | 0.0180 | 0.0240 | 0.0353 | 0.0258 | 2.03 |
| Sr a | 0.8684 | 0.2289 | 0.4802 | 0.0179 | 0.0290 | 0.0344 | 0.0271 | 2.14 |
| I a | 0.9063 | 0.9828 | 0.5601 | 0.0289 | 0.0332 | 0.0560 | 0.0394 | 3.11 |
| I a | 0.3377 | 0.0627 | 0.4183 | 0.0265 | 0.0301 | 0.0359 | 0.0308 | 2.43 |
| I a | 0.2222 | 0.9445 | 0.0713 | 0.0261 | 0.0380 | 0.0598 | 0.0413 | 3.26 |
| I a | 0.0440 | 0.9876 | 0.8848 | 0.0298 | 0.0323 | 0.0337 | 0.0319 | 2.52 |
| I a | 0.5768 | 0.2458 | 0.8917 | 0.0283 | 0.0331 | 0.0613 | 0.0409 | 3.23 |
| I a | 0.1299 | 0.6930 | 0.0830 | 0.0276 | 0.0395 | 0.0593 | 0.0421 | 3.33 |
| I a | 0.9753 | 0.3402 | 0.7580 | 0.0246 | 0.0327 | 0.0413 | 0.0329 | 2.60 |
| I a | 0.5410 | 0.6329 | 0.2307 | 0.0308 | 0.0379 | 0.0489 | 0.0392 | 3.09 |
| I a | 0.3963 | 0.2267 | 0.5948 | 0.0241 | 0.0249 | 0.0318 | 0.0270 | 2.13 |
| I a | 0.3042 | 0.8098 | 0.4040 | 0.0269 | 0.0296 | 0.0344 | 0.0303 | 2.39 |
| I a | 0.5705 | 0.0527 | 0.7267 | 0.0283 | 0.0389 | 0.0547 | 0.0407 | 3.21 |
| I a | 0.8351 | 0.8776 | 0.2573 | 0.0252 | 0.0348 | 0.0438 | 0.0346 | 2.73 |
| I a | 0.9277 | 0.4393 | 0.5643 | 0.0216 | 0.0246 | 0.0341 | 0.0268 | 2.11 |
| I a | 0.8331 | 0.5616 | 0.4174 | 0.0282 | 0.0344 | 0.0432 | 0.0353 | 2.78 |
| I a | 0.0369 | 0.4314 | 0.0576 | 0.0256 | 0.0320 | 0.0598 | 0.0391 | 3.09 |
| I a | 0.5481 | 0.5266 | 0.9368 | 0.0247 | 0.0258 | 0.0518 | 0.0341 | 2.69 |
| I a | 0.5327 | 0.7656 | 0.8989 | 0.0243 | 0.0374 | 0.0458 | 0.0359 | 2.83 |
| I a | 0.2642 | 0.1869 | 0.0695 | 0.0256 | 0.0346 | 0.0674 | 0.0425 | 3.36 |
| I a | 0.4581 | 0.8212 | 0.7279 | 0.0265 | 0.0369 | 0.0631 | 0.0422 | 3.33 |
| I a | 0.7586 | 0.1111 | 0.2057 | 0.0239 | 0.0396 | 0.0439 | 0.0358 | 2.83 |
| I a | 0.7825 | 0.7534 | 0.5628 | 0.0276 | 0.0368 | 0.0519 | 0.0388 | 3.06 |
| I a | 0.3622 | 0.3283 | 0.4039 | 0.0237 | 0.0266 | 0.0316 | 0.0273 | 2.16 |
| I a | 0.0047 | 0.5936 | 0.7537 | 0.0257 | 0.0312 | 0.0433 | 0.0334 | 2.64 |
| I a | 0.8082 | 0.3746 | 0.2374 | 0.0290 | 0.0376 | 0.0473 | 0.0380 | 3.00 |
| Au a | 0.6769 | 0.9030 | 0.6443 | 0.0217 | 0.0302 | 0.0354 | 0.0291 | 2.30 |
| Au a | 0.0767 | 0.2119 | 0.3076 | 0.0258 | 0.0385 | 0.0423 | 0.0355 | 2.81 |
| Au a | 0.5306 | 0.0904 | 0.3119 | 0.0308 | 0.0388 | 0.0412 | 0.0369 | 2.92 |
| Au a | 0.1743 | 0.5054 | 0.2356 | 0.0338 | 0.0451 | 0.0493 | 0.0427 | 3.37 |
| Hg a | 0.0525 | 0.1657 | 0.9359 | 0.0375 | 0.0417 | 0.0529 | 0.0440 | 3.48 |
| Hg a | 0.3334 | 0.8625 | 0.1695 | 0.0282 | 0.0516 | 0.0755 | 0.0518 | 4.09 |
| Hg a | 0.3272 | 0.6308 | 0.3619 | 0.0387 | 0.0403 | 0.0448 | 0.0413 | 3.26 |
| Hg a | 0.0330 | 0.7756 | 0.9859 | 0.0269 | 0.0569 | 0.0702 | 0.0513 | 4.05 |
| Hg a | 0.5365 | 0.3557 | 0.1076 | 0.0304 | 0.0435 | 0.0690 | 0.0476 | 3.76 |
| Hg a | 0.0163 | 0.5026 | 0.8507 | 0.0275 | 0.0359 | 0.0833 | 0.0489 | 3.86 |

| T (K) | Mean U of Cu | Mean U of Sr | Mean U of I | Mean U of Au | Mean U of Hg |
| --- | --- | --- | --- | --- | --- |
| 0 | 0.0039 | 0.0025 | 0.0025 | 0.0021 | 0.0025 |
| 100 | 0.0153 | 0.0092 | 0.0122 | 0.0122 | 0.0160 |
| 200 | 0.0296 | 0.0177 | 0.0240 | 0.0241 | 0.0317 |
| 300 | 0.0442 | 0.0264 | 0.0358 | 0.0361 | 0.0475 |
| 400 | 0.0588 | 0.0352 | 0.0477 | 0.0481 | 0.0633 |
| 600 | 0.0880 | 0.0526 | 0.0715 | 0.0720 | 0.0949 |
| 900 | 0.1319 | 0.0789 | 0.1072 | 0.1080 | 0.1423 |

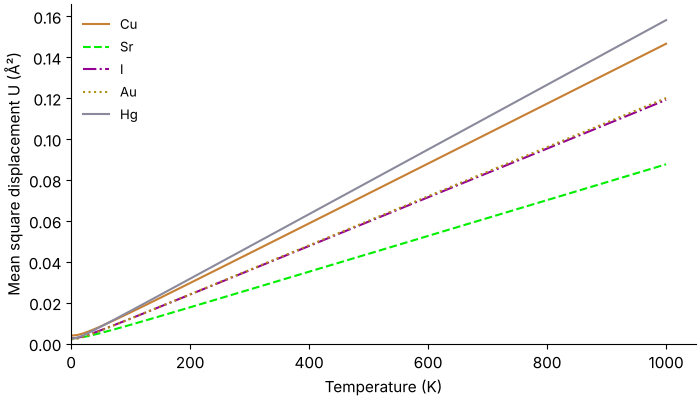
The harmonic mean square displacement along one direction in S35, averaged over directions and over each element's atoms. What remains at 0 K is zero-point motion.

#### The strongest X-ray line, worked through

For 0 2 −2, d = 7.2752 Å, so 2θ = 12.16° and sin θ/λ = 0.0687 per Å. Each element's sum is over its atoms in the calculated cell of 38, and holds their phases and thermal factors.

| Element | f (electrons) | Sum, real part | Imaginary part |
| --- | --- | --- | --- |
| Cu | 28.02 | −0.544 | −0.060 |
| Sr | 35.98 | −1.972 | −0.066 |
| I | 51.02 | 1.302 | 0.112 |
| Au | 77.07 | −2.504 | −1.614 |
| Hg | 78.01 | −4.811 | 1.129 |

Adding f times each sum gives |F| = 589.1 electrons. The line's strength is |F|² times the number of equivalent reflections, 2, times the Lorentz and polarisation factor (1 + cos²2θ)/(sin²θ·cos θ) = 175.4. Neutrons have the same form without the factor 1 + cos²2θ.

#### Lines

From 2θ = 3.1° to 70°, 460 distinct reflections reach 1% of the strongest for X-rays or for neutrons. These are the 150 strongest. Reflections that overlap are listed apart.

| h k l | d (Å) | 2θ (°) | Equivalents | X-ray F (electrons) | X-ray strength (strongest = 100) | Neutron F (fm) | Neutron strength (strongest = 100) |
| --- | --- | --- | --- | --- | --- | --- | --- |
| 0 0 1 | 20.5747 | 4.29 | 2 | 197.7 | 91.4 | 22.3 | 47.3 |
| 0 1 −1 | 14.5505 | 6.07 | 2 | 49.7 | 2.9 | 8.7 | 3.6 |
| 0 1 1 | 11.2538 | 7.85 | 2 | 122.2 | 10.4 | 4.5 | 0.6 |
| 0 0 2 | 10.2873 | 8.59 | 2 | 138.2 | 11.1 | 17.6 | 7.4 |
| 0 1 −2 | 9.8899 | 8.93 | 2 | 84.8 | 3.9 | 9.6 | 2.0 |
| 0 2 −1 | 8.1707 | 10.82 | 2 | 108.7 | 4.3 | 16.4 | 4.1 |
| 0 2 0 | 7.9583 | 11.11 | 2 | 90.2 | 2.8 | 19.0 | 5.2 |
| 0 2 −2 | 7.2752 | 12.16 | 2 | 589.1 | 100.0 | 91.3 | 100.0 |
| 0 0 3 | 6.8582 | 12.90 | 2 | 125.4 | 4.0 | 6.4 | 0.4 |
| 0 2 1 | 6.8480 | 12.92 | 2 | 184.5 | 8.7 | 27.2 | 7.8 |
| 0 2 −3 | 6.0267 | 14.69 | 2 | 260.7 | 13.3 | 44.0 | 16.0 |
| 0 2 2 | 5.6269 | 15.74 | 2 | 154.7 | 4.1 | 14.4 | 1.5 |
| 0 3 0 | 5.3055 | 16.70 | 2 | 241.2 | 8.8 | 35.1 | 7.9 |
| 0 3 −3 | 4.8502 | 18.28 | 2 | 281.9 | 10.0 | 28.6 | 4.4 |
| 0 1 4 | 4.5601 | 19.45 | 2 | 188.3 | 3.9 | 17.0 | 1.4 |
| 1 0 −1 | 4.3791 | 20.26 | 2 | 396.2 | 15.9 | 53.7 | 12.6 |
| 0 3 −4 | 4.2919 | 20.68 | 2 | 126.4 | 1.6 | 32.7 | 4.5 |
| 0 3 2 | 4.2838 | 20.72 | 2 | 191.8 | 3.6 | 36.5 | 5.6 |
| 1 1 −1 | 4.1954 | 21.16 | 2 | 246.4 | 5.6 | 31.1 | 3.9 |
| 1 0 −2 | 4.1682 | 21.30 | 2 | 142.7 | 1.9 | 30.1 | 3.6 |
| 0 2 −5 | 4.1175 | 21.56 | 2 | 276.5 | 6.8 | 35.7 | 5.0 |
| 0 4 −1 | 4.1109 | 21.60 | 2 | 237.0 | 5.0 | 44.5 | 7.7 |
| −1 1 2 | 4.0041 | 22.18 | 2 | 472.6 | 18.8 | 68.4 | 17.2 |
| 1 −1 2 | 3.9927 | 22.25 | 2 | 407.1 | 13.8 | 49.5 | 9.0 |
| 1 1 1 | 3.9735 | 22.36 | 2 | 338.7 | 9.5 | 49.1 | 8.7 |
| 1 −2 1 | 3.9683 | 22.39 | 2 | 244.9 | 4.9 | 38.3 | 5.3 |
| 1 0 2 | 3.9449 | 22.52 | 2 | 279.0 | 6.3 | 50.8 | 9.2 |
| 0 4 −3 | 3.9109 | 22.72 | 2 | 281.0 | 6.3 | 32.3 | 3.7 |
| 1 0 −3 | 3.8435 | 23.12 | 2 | 333.7 | 8.6 | 52.3 | 9.3 |
| 0 1 5 | 3.7546 | 23.68 | 2 | 313.2 | 7.2 | 48.5 | 7.6 |
| 0 3 3 | 3.7513 | 23.70 | 2 | 368.5 | 9.9 | 61.4 | 12.2 |
| 0 4 1 | 3.7303 | 23.83 | 2 | 512.6 | 19.0 | 72.6 | 16.9 |
| 1 1 2 | 3.6840 | 24.14 | 2 | 265.9 | 5.0 | 35.0 | 3.8 |
| −1 1 3 | 3.6737 | 24.21 | 2 | 456.9 | 14.6 | 63.9 | 12.7 |
| 1 −1 3 | 3.6606 | 24.30 | 2 | 362.6 | 9.1 | 37.9 | 4.4 |
| 0 4 −4 | 3.6376 | 24.45 | 2 | 460.5 | 14.5 | 43.9 | 5.9 |
| 1 0 3 | 3.5864 | 24.81 | 2 | 402.1 | 10.7 | 41.9 | 5.2 |
| 1 2 −3 | 3.5674 | 24.94 | 2 | 414.0 | 11.3 | 51.5 | 7.8 |
| 1 −3 1 | 3.5500 | 25.06 | 2 | 549.0 | 19.6 | 78.6 | 18.0 |
| 1 −2 3 | 3.5487 | 25.07 | 2 | 311.5 | 6.3 | 32.2 | 3.0 |
| 1 −3 0 | 3.5340 | 25.18 | 2 | 224.6 | 3.3 | 44.4 | 5.7 |
| 0 2 −6 | 3.4965 | 25.45 | 2 | 187.7 | 2.2 | 39.8 | 4.5 |
| 1 1 −4 | 3.4823 | 25.56 | 2 | 326.3 | 6.6 | 46.9 | 6.2 |
| 1 0 −4 | 3.4804 | 25.57 | 2 | 558.0 | 19.4 | 71.9 | 14.5 |
| 1 −3 2 | 3.4638 | 25.70 | 2 | 363.8 | 8.2 | 38.4 | 4.1 |
| 0 0 6 | 3.4291 | 25.96 | 2 | 551.6 | 18.4 | 43.6 | 5.2 |
| 0 4 2 | 3.4240 | 26.00 | 2 | 739.0 | 32.9 | 82.6 | 18.5 |
| −1 2 3 | 3.3635 | 26.48 | 2 | 380.1 | 8.4 | 41.2 | 4.4 |
| 1 2 −4 | 3.3284 | 26.76 | 2 | 430.4 | 10.5 | 64.0 | 10.5 |
| 0 4 −5 | 3.3243 | 26.80 | 2 | 331.7 | 6.2 | 29.1 | 2.2 |
| 0 2 5 | 3.3203 | 26.83 | 2 | 276.8 | 4.3 | 45.9 | 5.4 |
| 1 −1 4 | 3.3104 | 26.91 | 2 | 250.3 | 3.5 | 33.4 | 2.8 |
| 1 −3 3 | 3.2955 | 27.03 | 2 | 299.7 | 5.0 | 33.4 | 2.8 |
| 0 5 −2 | 3.2921 | 27.06 | 2 | 269.2 | 4.0 | 38.6 | 3.7 |
| 0 3 4 | 3.2905 | 27.08 | 2 | 355.3 | 7.0 | 58.2 | 8.5 |
| 0 5 −1 | 3.2771 | 27.19 | 2 | 180.3 | 1.8 | 39.5 | 3.9 |
| 1 −2 4 | 3.2540 | 27.39 | 2 | 679.2 | 24.9 | 99.3 | 24.2 |
| 1 0 4 | 3.2282 | 27.61 | 2 | 249.0 | 3.3 | 42.9 | 4.4 |
| 0 1 6 | 3.1861 | 27.98 | 2 | 378.2 | 7.4 | 61.4 | 8.9 |
| 1 1 −5 | 3.1550 | 28.26 | 2 | 247.9 | 3.1 | 46.6 | 5.0 |
| 1 −4 1 | 3.1146 | 28.64 | 2 | 568.8 | 15.9 | 67.4 | 10.3 |
| 0 4 3 | 3.1091 | 28.69 | 2 | 496.4 | 12.0 | 66.5 | 9.9 |
| 1 −4 0 | 3.0803 | 28.96 | 2 | 376.1 | 6.8 | 36.7 | 3.0 |
| 1 −3 4 | 3.0783 | 28.98 | 2 | 293.1 | 4.1 | 39.0 | 3.4 |
| 1 3 −4 | 3.0720 | 29.04 | 2 | 310.1 | 4.6 | 28.2 | 1.7 |
| 1 2 −5 | 3.0617 | 29.14 | 2 | 308.1 | 4.5 | 47.0 | 4.8 |
| 1 2 3 | 3.0477 | 29.28 | 2 | 506.1 | 12.0 | 71.9 | 11.2 |
| 1 1 4 | 3.0351 | 29.40 | 2 | 248.9 | 2.9 | 40.8 | 3.6 |
| 0 1 −7 | 3.0345 | 29.41 | 2 | 387.2 | 6.9 | 50.9 | 5.5 |
| 0 5 1 | 3.0292 | 29.46 | 2 | 425.8 | 8.4 | 70.7 | 10.7 |
| −1 3 3 | 3.0072 | 29.68 | 2 | 320.1 | 4.7 | 48.7 | 5.0 |
| 1 −2 5 | 2.9591 | 30.18 | 2 | 342.9 | 5.2 | 51.9 | 5.5 |
| 1 3 2 | 2.9333 | 30.45 | 2 | 579.0 | 14.4 | 82.0 | 13.5 |
| 1 4 −2 | 2.9205 | 30.59 | 2 | 445.2 | 8.4 | 57.6 | 6.6 |
| 0 3 −7 | 2.9115 | 30.68 | 2 | 366.2 | 5.7 | 65.1 | 8.4 |
| 1 4 −1 | 2.9089 | 30.71 | 2 | 294.9 | 3.7 | 37.9 | 2.8 |
| 1 3 −5 | 2.8773 | 31.06 | 2 | 579.5 | 13.8 | 82.9 | 13.3 |
| 1 −3 5 | 2.8432 | 31.44 | 2 | 245.5 | 2.4 | 42.8 | 3.5 |
| 1 4 0 | 2.8417 | 31.46 | 2 | 349.4 | 4.9 | 52.8 | 5.3 |
| 0 5 2 | 2.8399 | 31.48 | 2 | 306.8 | 3.8 | 40.4 | 3.1 |
| 0 4 4 | 2.8135 | 31.78 | 2 | 422.4 | 7.0 | 62.5 | 7.2 |
| 1 2 −6 | 2.7971 | 31.97 | 2 | 493.1 | 9.4 | 71.0 | 9.2 |
| 1 4 1 | 2.7296 | 32.78 | 2 | 327.2 | 3.9 | 48.0 | 4.0 |
| 0 4 −7 | 2.7268 | 32.82 | 2 | 429.0 | 6.7 | 70.0 | 8.6 |
| 0 6 −1 | 2.7222 | 32.88 | 2 | 317.5 | 3.7 | 49.9 | 4.3 |
| 1 −5 0 | 2.6859 | 33.33 | 2 | 374.9 | 5.0 | 43.6 | 3.2 |
| 1 −2 6 | 2.6852 | 33.34 | 2 | 542.8 | 10.4 | 80.7 | 11.0 |
| 1 −5 3 | 2.6621 | 33.64 | 2 | 311.1 | 3.4 | 61.6 | 6.3 |
| 0 2 −8 | 2.6575 | 33.70 | 2 | 338.8 | 4.0 | 49.7 | 4.1 |
| 0 1 −8 | 2.6496 | 33.80 | 2 | 427.3 | 6.3 | 61.8 | 6.3 |
| −1 5 1 | 2.6061 | 34.38 | 2 | 352.6 | 4.1 | 41.3 | 2.7 |
| 1 5 −2 | 2.5658 | 34.94 | 2 | 294.7 | 2.8 | 49.4 | 3.8 |
| 1 2 −7 | 2.5509 | 35.15 | 2 | 312.2 | 3.1 | 52.0 | 4.2 |
| 0 2 7 | 2.5503 | 35.16 | 2 | 301.7 | 2.9 | 49.1 | 3.7 |
| 0 4 5 | 2.5487 | 35.18 | 2 | 282.3 | 2.5 | 47.9 | 3.5 |
| −1 3 5 | 2.5437 | 35.25 | 2 | 359.2 | 4.0 | 60.2 | 5.5 |
| 1 5 −4 | 2.4919 | 36.01 | 2 | 475.1 | 6.7 | 82.6 | 10.0 |
| 1 −4 6 | 2.4813 | 36.17 | 2 | 427.9 | 5.4 | 66.8 | 6.5 |
| 0 4 −8 | 2.4725 | 36.31 | 2 | 331.1 | 3.2 | 55.4 | 4.4 |
| 1 3 −7 | 2.4647 | 36.42 | 2 | 537.1 | 8.4 | 76.1 | 8.3 |
| 1 −5 5 | 2.4515 | 36.63 | 2 | 325.9 | 3.1 | 58.3 | 4.8 |
| −1 1 7 | 2.4381 | 36.84 | 2 | 489.8 | 6.8 | 75.4 | 8.0 |
| 0 6 −6 | 2.4251 | 37.04 | 2 | 438.7 | 5.4 | 57.5 | 4.6 |
| 1 −6 3 | 2.3738 | 37.87 | 2 | 404.0 | 4.4 | 56.0 | 4.2 |
| −1 5 3 | 2.3659 | 38.00 | 2 | 369.0 | 3.6 | 65.0 | 5.6 |
| 1 1 −8 | 2.3388 | 38.46 | 2 | 341.3 | 3.0 | 60.3 | 4.7 |
| 1 2 6 | 2.3188 | 38.80 | 2 | 449.7 | 5.1 | 66.1 | 5.6 |
| −1 4 5 | 2.3075 | 39.00 | 2 | 462.8 | 5.4 | 62.7 | 5.0 |
| 1 −4 7 | 2.3035 | 39.07 | 2 | 417.9 | 4.4 | 61.3 | 4.8 |
| 1 4 4 | 2.2721 | 39.64 | 2 | 494.3 | 5.9 | 67.6 | 5.6 |
| 1 1 7 | 2.2571 | 39.91 | 2 | 395.2 | 3.7 | 63.1 | 4.9 |
| 1 −2 8 | 2.2258 | 40.49 | 2 | 427.4 | 4.2 | 69.1 | 5.7 |
| 2 0 −1 | 2.2094 | 40.81 | 2 | 757.0 | 13.0 | 124.9 | 18.3 |
| 1 −3 8 | 2.2001 | 40.99 | 2 | 329.7 | 2.4 | 58.8 | 4.0 |
| 1 4 −8 | 2.1777 | 41.43 | 2 | 714.3 | 11.2 | 98.2 | 11.0 |
| 2 0 1 | 2.1742 | 41.50 | 2 | 358.1 | 2.8 | 66.2 | 5.0 |
| −1 4 6 | 2.1395 | 42.20 | 2 | 388.9 | 3.2 | 68.0 | 5.1 |
| 0 5 −9 | 2.1386 | 42.22 | 2 | 347.3 | 2.5 | 63.2 | 4.4 |
| 1 1 −9 | 2.1334 | 42.33 | 2 | 428.2 | 3.8 | 70.5 | 5.5 |
| 1 4 5 | 2.1176 | 42.66 | 2 | 666.1 | 9.1 | 100.8 | 11.0 |
| 0 4 7 | 2.1161 | 42.69 | 2 | 413.3 | 3.5 | 57.2 | 3.5 |
| 0 1 −10 | 2.1114 | 42.79 | 2 | 396.3 | 3.2 | 63.8 | 4.4 |
| −1 6 3 | 2.1104 | 42.81 | 2 | 371.5 | 2.8 | 61.7 | 4.1 |
| −1 5 5 | 2.0899 | 43.26 | 2 | 366.9 | 2.7 | 65.2 | 4.5 |
| 2 −2 3 | 2.0664 | 43.77 | 2 | 416.2 | 3.4 | 77.3 | 6.2 |
| 0 8 −3 | 2.0593 | 43.93 | 2 | 800.7 | 12.3 | 125.8 | 16.3 |
| 0 4 −10 | 2.0588 | 43.94 | 2 | 477.7 | 4.4 | 61.4 | 3.9 |
| 1 6 2 | 2.0445 | 44.27 | 2 | 532.4 | 5.4 | 88.0 | 7.9 |
| 2 2 −4 | 2.0305 | 44.59 | 2 | 369.9 | 2.5 | 62.9 | 4.0 |
| 1 4 −9 | 2.0286 | 44.63 | 2 | 413.7 | 3.2 | 66.1 | 4.4 |
| 1 −1 9 | 2.0193 | 44.85 | 2 | 351.6 | 2.3 | 70.3 | 4.9 |
| 1 7 −1 | 1.9976 | 45.36 | 2 | 416.2 | 3.1 | 60.9 | 3.6 |
| −2 3 3 | 1.9880 | 45.59 | 2 | 516.6 | 4.7 | 94.0 | 8.5 |
| −1 7 2 | 1.9724 | 45.98 | 2 | 352.3 | 2.2 | 61.3 | 3.6 |
| 1 −7 6 | 1.9718 | 45.99 | 2 | 443.4 | 3.4 | 65.8 | 4.1 |
| 1 7 −6 | 1.9267 | 47.13 | 2 | 562.8 | 5.2 | 97.6 | 8.7 |
| 0 3 9 | 1.9256 | 47.16 | 2 | 338.2 | 1.9 | 66.8 | 4.1 |
| 1 0 −10 | 1.9212 | 47.28 | 2 | 468.8 | 3.6 | 67.7 | 4.2 |
| 0 1 −11 | 1.9162 | 47.40 | 2 | 452.4 | 3.3 | 76.3 | 5.3 |
| 2 3 2 | 1.8869 | 48.19 | 2 | 453.0 | 3.2 | 81.1 | 5.8 |
| 2 0 5 | 1.8843 | 48.26 | 2 | 624.2 | 6.1 | 76.8 | 5.2 |
| 0 2 10 | 1.8773 | 48.45 | 2 | 514.6 | 4.1 | 76.7 | 5.1 |
| 0 8 −8 | 1.8188 | 50.11 | 2 | 438.6 | 2.7 | 71.8 | 4.2 |
| 0 1 11 | 1.8041 | 50.55 | 2 | 412.9 | 2.4 | 70.4 | 4.0 |
| 2 4 2 | 1.7781 | 51.34 | 2 | 476.6 | 3.1 | 76.3 | 4.6 |
| 2 5 0 | 1.7472 | 52.32 | 2 | 315.8 | 1.3 | 66.9 | 3.4 |
| 0 8 −9 | 1.7414 | 52.51 | 2 | 524.1 | 3.5 | 62.3 | 3.0 |
| 0 6 −13 | 1.5475 | 59.71 | 2 | 401.2 | 1.5 | 75.9 | 3.6 |
| 0 7 8 | 1.5189 | 60.95 | 2 | 404.0 | 1.5 | 78.7 | 3.7 |
| 2 8 −4 | 1.4602 | 63.68 | 2 | 511.7 | 2.2 | 91.3 | 4.7 |

### Limits

As a test, six supercells were drawn from the harmonic phonons' own distribution of displacements, with zero-point motion. This is the rms force that the harmonic constants miss in them, as a share of the whole, at the first of 100, 300 and 600 K where it passes 40%. A large share need not shift an element's mean frequency much.

| T (K) | All atoms of S35 | Cu | Sr | I | Au | Hg |
| --- | --- | --- | --- | --- | --- | --- |
| 300 | 39% | 50% | 30% | 37% | 29% | 51% |
| 600 | 52% | 56% | 39% | 49% | 46% | 65% |

Texture, absorption, anomalous scattering and diffuse scattering are left out. Neutrons are strongly absorbed by natural Hg, and that absorption is left out. In S35 52% of the rms force at 600 K isn't harmonic, so its values at that temperature and above are rough. For Hg in S35 51% of the rms force isn't harmonic at 300 K, so that element's motion is rough from there. No separate long-range electric term is added to the phonons, so the splitting of longitudinal from transverse optical modes is missing at Γ and rough near it.
